# Simulated properties of Sr3Y13Al4, polymorph S11

Sr3Y13Al4 is treated as an alloy, with no charges. A structure search gave the polymorphs and their orderings their names. “The learned potential” is the interatomic potential of that search. Our DFT code, like VASP, is a plane-wave DFT code. These logs supplement a report on the compound, whose other calculations supply the inputs that aren't derived here.

S11, an ordered state, as partly relaxed in r²SCAN+rVV10 with no U, in fractional coordinates:
P1; a 3.750, b 6.612, c 54.024, α 89.6, β 88.5, γ 73.6
Sr 0.869 0.182 0.343
Sr 0.969 0.671 0.384
Sr 0.574 0.696 0.308
Sr 0.629 0.184 0.420
Sr 0.245 0.683 0.880
Sr 0.968 0.200 0.847
Y 0.423 0.219 0.036
Y 0.149 0.755 0.055
Y 0.482 0.054 0.099
Y 0.204 0.594 0.118
Y 0.876 0.224 0.154
Y 0.173 0.601 0.189
Y 0.064 0.769 0.250
Y 0.435 0.062 0.209
Y 0.359 0.721 0.457
Y 0.326 0.237 0.271
Y 0.078 0.258 0.479
Y 0.754 0.585 0.002
Y 0.031 0.045 0.982
Y 0.813 0.721 0.574
Y 0.539 0.256 0.593
Y 0.872 0.556 0.637
Y 0.595 0.097 0.656
Y 0.267 0.726 0.691
Y 0.565 0.104 0.727
Y 0.458 0.270 0.788
Y 0.828 0.562 0.747
Y 0.965 0.228 0.920
Y 0.717 0.740 0.808
Y 0.690 0.756 0.941
Y 0.146 0.082 0.540
Y 0.420 0.547 0.520
Al 0.754 0.894 0.498
Al 0.814 0.406 0.078
Al 0.566 0.844 0.153
Al 0.752 0.412 0.230
Al 0.362 0.399 0.961
Al 0.204 0.909 0.615
Al 0.958 0.346 0.691
Al 0.144 0.915 0.767
Sr has 9 to 12 neighbours at 3.69–4.40 Å (uncounted ones from 4.45); Y has 12 or 13 neighbours at 3.05–4.29 Å (uncounted ones from 3.93); Al has 8 neighbours at 3.05–3.31 Å.

A calculation below may use another cell or other axes, or relax the structure again.

## Thermal expansion and heat capacity of polymorph S11

The phonons here are calculated in the learned interatomic potential that was used for the structure search.

A harmonic crystal doesn't expand. A real one does because its frequencies change with strain, so that straining it can lower the phonons' free energy at the cost of some elastic energy. Two routes are taken. The first expands to first order about the static structure, which gives every direction. The second finds the least of the free energy over several volumes, which also gives the bulk modulus against temperature, but it keeps the static shape of the cell at each volume. Neither includes the change of frequency that the phonons' own amplitudes bring.

### Polymorph S11

The structure (P1, 40 atoms) was taken from DFT and relaxed again in the learned potential, since phonons need a structure at rest in the forces that are used. Its volume went from 32.109 to 31.617 Å³ per atom, a change of −1.5%, and the furthest that an atom moved within the cell was 0.437 Å. The conventional cell is then a = 3.718, b = 6.589 and c = 53.846 Å, with α = 89.4°, β = 88.0° and γ = 73.6°.

The force constants come from moving each of the 40 atoms of the primitive cell by ±0.02 Å along three axes, in a supercell of 2240 atoms whose shortest repeat is 38.7 Å. On a mesh of 22×12×2 wave vectors, which avoids Γ, the frequencies reach 8.12 THz and average 3.81 THz. As interpolated, the lowest is imaginary, at 0.48i THz, and the 0.04% of the modes that are imaginary or under 0.1 THz are left out of every sum.

The softest interpolated modes were calculated again in supercells that hold their wave vectors, which are given in the conventional cell's reciprocal axes.

| q | Atoms in the supercell | Lowest mode as interpolated (THz) | Calculated directly (THz) |
| --- | --- | --- | --- |
| (0, 1/2, 0) | 80 | 0.55i | 0.55i |

The mesh's modes are spread as follows, per atom of the crystal. Each mode is divided among the elements by their shares of its kinetic energy.

| Frequency (THz) | All | Al | Sr | Y |
| --- | --- | --- | --- | --- |
| 0.00 to 0.27 | 0.0009 | 0.0001 | 0.0002 | 0.0007 |
| 0.27 to 0.54 | 0.0048 | 0.0003 | 0.0016 | 0.0029 |
| 0.54 to 0.81 | 0.0220 | 0.0008 | 0.0129 | 0.0082 |
| 0.81 to 1.08 | 0.0431 | 0.0038 | 0.0183 | 0.0209 |
| 1.08 to 1.35 | 0.0681 | 0.0056 | 0.0278 | 0.0347 |
| 1.35 to 1.62 | 0.0857 | 0.0058 | 0.0366 | 0.0433 |
| 1.62 to 1.90 | 0.1048 | 0.0065 | 0.0404 | 0.0580 |
| 1.90 to 2.17 | 0.1575 | 0.0101 | 0.0459 | 0.1015 |
| 2.17 to 2.44 | 0.1944 | 0.0111 | 0.0428 | 0.1405 |
| 2.44 to 2.71 | 0.2127 | 0.0098 | 0.0346 | 0.1683 |
| 2.71 to 2.98 | 0.2109 | 0.0079 | 0.0318 | 0.1712 |
| 2.98 to 3.25 | 0.2310 | 0.0082 | 0.0393 | 0.1835 |
| 3.25 to 3.52 | 0.2246 | 0.0070 | 0.0401 | 0.1775 |
| 3.52 to 3.79 | 0.2388 | 0.0064 | 0.0337 | 0.1987 |
| 3.79 to 4.06 | 0.2365 | 0.0044 | 0.0254 | 0.2066 |
| 4.06 to 4.33 | 0.2330 | 0.0038 | 0.0116 | 0.2175 |
| 4.33 to 4.60 | 0.1301 | 0.0017 | 0.0057 | 0.1227 |
| 5.96 to 6.23 | 0.0034 | 0.0026 | 0.0000 | 0.0008 |
| 6.23 to 6.50 | 0.0398 | 0.0327 | 0.0000 | 0.0071 |
| 6.50 to 6.77 | 0.1161 | 0.1003 | 0.0000 | 0.0158 |
| 6.77 to 7.04 | 0.1930 | 0.1620 | 0.0000 | 0.0310 |
| 7.04 to 7.31 | 0.1134 | 0.0970 | 0.0000 | 0.0164 |
| 7.31 to 7.58 | 0.0638 | 0.0538 | 0.0000 | 0.0101 |
| 7.58 to 7.85 | 0.0318 | 0.0265 | 0.0000 | 0.0053 |
| 7.85 to 8.12 | 0.0386 | 0.0319 | 0.0000 | 0.0067 |

#### Heat capacity and entropy

With x = hν/kT, a mode adds k·x²eˣ/(eˣ − 1)² to the heat capacity, k[x/(eˣ − 1) − ln(1 − e⁻ˣ)] to the entropy, and hν/2 + kT ln(1 − e⁻ˣ) to the free energy. These are averaged over the mesh, and given per atom. The mean square frequency is 17.85 THz², which corresponds to a Debye temperature of (h/k)·√(5⟨ν²⟩/3) = 262 K.

| T (K) | Free energy (meV) | Energy (meV) | Entropy (k) | Cv (k) | Cv (J/(g K)) |
| --- | --- | --- | --- | --- | --- |
| 0 | 23.63 | 23.63 | 0.0000 | 0.0000 | 0.0000 |
| 30 | 23.45 | 24.10 | 0.2520 | 0.5982 | 0.0652 |
| 40 | 23.14 | 24.78 | 0.4762 | 0.9739 | 0.1061 |
| 50 | 22.62 | 25.77 | 0.7301 | 1.3049 | 0.1421 |
| 75 | 20.34 | 29.27 | 1.3817 | 1.8985 | 0.2068 |
| 100 | 16.71 | 33.78 | 1.9807 | 2.2531 | 0.2454 |
| 125 | 11.86 | 38.88 | 2.5087 | 2.4701 | 0.2691 |
| 150 | 5.94 | 44.36 | 2.9721 | 2.6085 | 0.2841 |
| 200 | −8.59 | 55.98 | 3.7467 | 2.7644 | 0.3011 |
| 250 | −26.13 | 68.08 | 4.3730 | 2.8440 | 0.3098 |
| 300 | −46.13 | 80.44 | 4.8958 | 2.8893 | 0.3147 |
| 350 | −68.21 | 92.95 | 5.3435 | 2.9175 | 0.3178 |
| 400 | −92.09 | 105.57 | 5.7344 | 2.9361 | 0.3198 |
| 450 | −117.56 | 118.25 | 6.0810 | 2.9491 | 0.3212 |
| 500 | −144.45 | 130.97 | 6.3922 | 2.9584 | 0.3223 |
| 600 | −201.93 | 156.52 | 6.9328 | 2.9706 | 0.3236 |
| 700 | −263.70 | 182.16 | 7.3913 | 2.9780 | 0.3244 |
| 800 | −329.14 | 207.84 | 7.7893 | 2.9829 | 0.3249 |
| 900 | −397.81 | 233.56 | 8.1408 | 2.9862 | 0.3253 |
| 1000 | −469.34 | 259.31 | 8.4556 | 2.9886 | 0.3256 |

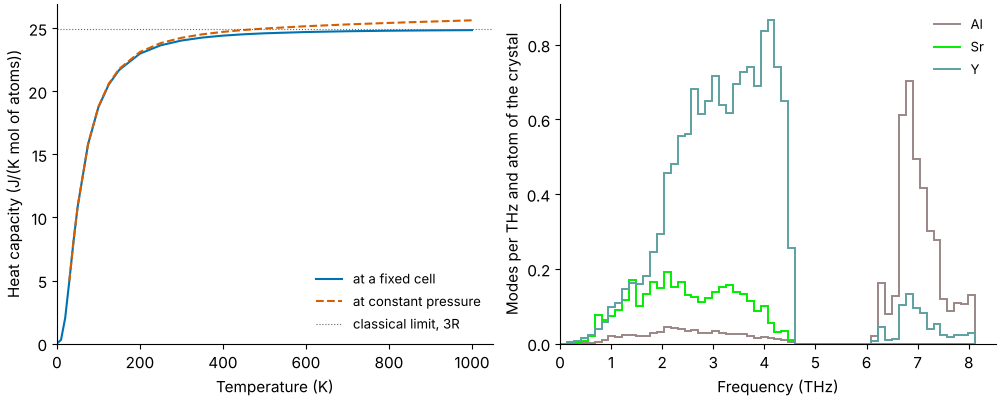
The lattice's heat capacity in S11 (left), and the density of the phonons from which it comes, divided among the elements by their shares of each mode's kinetic energy (right).

#### Stiffness

The cell was strained by ±0.6% in each of the six Voigt directions, with shears as engineering strains, and its atoms were relaxed each time. x, y and z are the Cartesian axes in which the conventional cell's unit vectors are a = (1.000, 0.000, 0.004), b = (0.282, 0.959, 0.001), c = (0.030, 0.001, 1.000). Stresses are in GPa, and positive in tension.

| Strain | xx | yy | zz | yz | xz | xy | Energy (meV/atom) | Largest shift (Å) |
| --- | --- | --- | --- | --- | --- | --- | --- | --- |
| +xx | 0.403 | 0.161 | 0.122 | 0.003 | 0.001 | 0.000 | 0.238 | 0.016 |
| −xx | −0.420 | −0.163 | −0.124 | −0.003 | −0.001 | 0.000 | 0.245 | 0.016 |
| +yy | 0.160 | 0.384 | 0.139 | −0.025 | 0.000 | 0.000 | 0.226 | 0.021 |
| −yy | −0.164 | −0.393 | −0.143 | 0.026 | 0.000 | 0.000 | 0.230 | 0.021 |
| +zz | 0.121 | 0.140 | 0.334 | 0.018 | 0.000 | 0.000 | 0.199 | 0.030 |
| −zz | −0.125 | −0.143 | −0.341 | −0.017 | 0.001 | 0.000 | 0.199 | 0.031 |
| +yz | 0.003 | −0.025 | 0.017 | 0.103 | 0.000 | 0.000 | 0.059 | 0.023 |
| −yz | −0.003 | 0.025 | −0.018 | −0.100 | 0.000 | 0.000 | 0.058 | 0.024 |
| +xz | 0.004 | −0.001 | 0.003 | −0.001 | 0.020 | 0.006 | 0.012 | 0.145 |
| −xz | 0.002 | −0.001 | 0.004 | −0.001 | −0.019 | −0.006 | 0.011 | 0.146 |
| +xy | 0.000 | −0.001 | 0.000 | 0.000 | 0.006 | 0.191 | 0.113 | 0.059 |
| −xy | 0.000 | −0.001 | 0.000 | −0.001 | −0.005 | −0.191 | 0.113 | 0.060 |

Each column of the stiffness is the difference between two such stresses over 0.012. So C₁₁ = (0.403 − (−0.420))/0.012 = 68.6 GPa. Making the matrix symmetric and giving it the relaxed structure's symmetry changes no entry by more than 0.1 GPa.

| C (GPa) | xx | yy | zz | yz | xz | xy |
| --- | --- | --- | --- | --- | --- | --- |
| xx | 68.6 | 27.0 | 20.6 | 0.5 | 0.2 | 0.0 |
| yy | 27.0 | 64.7 | 23.6 | −4.2 | 0.0 | 0.0 |
| zz | 20.6 | 23.6 | 56.3 | 2.9 | −0.1 | 0.0 |
| yz | 0.5 | −4.2 | 2.9 | 16.9 | 0.0 | 0.1 |
| xz | 0.2 | 0.0 | −0.1 | 0.0 | 3.2 | 0.9 |
| xy | 0.0 | 0.0 | 0.0 | 0.1 | 0.9 | 31.8 |

Its least eigenvalue is 3.2 GPa, so it resists every strain. Its inverse is the compliance S, and one over the sum of S's upper left nine entries is the static bulk modulus under even pressure, 36.4 GPa.

#### Grüneisen parameters

The force constants were calculated again in each of the twelve strained cells. A mode with eigenvector e and angular frequency ω then has γᵢ = −⟨e|∂D/∂εᵢ|e⟩/(2ω²) = −∂ln ω/∂εᵢ, where D is the dynamical matrix, and its volume parameter is the mean of γ along x, y and z. The optical modes at Γ are these. Modes within 0.005 THz share their mean.

| Mode | THz | Mostly | γ xx | γ yy | γ zz | γ volume |
| --- | --- | --- | --- | --- | --- | --- |
| 4 | 0.12 | Y 76% | −15.27 | 0.24 | −9.61 | −8.21 |
| 5 | 0.34 | Y 79% | 0.83 | −1.81 | 1.22 | 0.08 |
| 6 | 0.42 | Y 74% | 0.04 | 0.40 | 0.34 | 0.26 |
| 7 | 0.53 | Sr 53% | −1.12 | 0.75 | −0.61 | −0.33 |
| 8 | 0.59 | Y 58% | −0.88 | 1.01 | −0.23 | −0.04 |
| 9 | 0.60 | Y 87% | 0.96 | 0.44 | 2.68 | 1.36 |
| 10 | 0.66 | Y 84% | 0.35 | −0.88 | 0.53 | 0.00 |
| 11 | 0.82 | Sr 54% | −1.61 | 0.37 | 1.62 | 0.13 |
| 12 | 0.84 | Y 56% | 0.32 | 0.44 | 1.05 | 0.60 |
| 13 | 0.90 | Y 63% | 0.53 | 0.08 | 0.95 | 0.52 |
| 14 | 1.00 | Sr 76% | −2.38 | 0.57 | −0.53 | −0.78 |
| 15 | 1.07 | Y 78% | 0.45 | −0.55 | 1.08 | 0.33 |
| 16 | 1.20 | Sr 58% | −1.33 | 0.93 | 0.49 | 0.03 |
| 17 | 1.22 | Y 62% | 0.48 | 1.13 | 0.37 | 0.66 |
| 18 | 1.24 | Y 60% | −0.11 | 0.77 | 1.54 | 0.73 |
| 19 | 1.33 | Y 69% | 0.54 | 0.80 | 1.48 | 0.94 |
| 20 | 1.50 | Sr 50% | 0.04 | 0.83 | 0.74 | 0.54 |
| 21 | 1.54 | Sr 62% | −0.99 | 0.85 | 1.58 | 0.48 |
| 22 | 1.56 | Sr 52% | 0.12 | 1.52 | 0.95 | 0.86 |
| 23 | 1.64 | Sr 70% | −0.84 | 0.83 | 2.42 | 0.81 |
| 24 | 1.76 | Y 55% | −0.97 | 0.91 | 1.37 | 0.44 |
| 25 | 1.80 | Sr 56% | −0.72 | 0.97 | 1.99 | 0.75 |
| 26 | 1.83 | Sr 62% | 0.16 | 1.65 | 0.36 | 0.72 |
| 27 | 1.97 | Y 66% | 0.53 | 0.48 | 1.80 | 0.94 |
| 28 | 2.00 | Y 73% | 0.51 | 0.77 | 1.19 | 0.82 |
| 29 | 2.09 | Y 83% | −0.35 | 0.55 | 0.98 | 0.39 |
| 30 | 2.10 | Y 84% | −0.50 | −0.13 | 1.17 | 0.18 |
| 31 | 2.22 | Y 89% | 0.21 | 0.81 | 0.75 | 0.59 |
| 32 | 2.23 | Y 88% | 0.21 | 0.81 | 0.75 | 0.59 |
| 33 | 2.23 | Y 76% | 0.21 | 0.81 | 0.75 | 0.59 |
| 34 | 2.25 | Y 75% | 0.00 | 1.16 | 0.91 | 0.69 |
| 35 | 2.36 | Y 58% | −0.84 | 1.08 | −0.12 | 0.04 |
| 36 | 2.39 | Y 59% | −0.60 | 1.26 | 0.07 | 0.25 |
| 37 | 2.44 | Y 61% | 0.32 | 0.91 | 2.07 | 1.10 |
| 38 | 2.49 | Sr 73% | 0.83 | 1.59 | 2.18 | 1.53 |
| 39 | 2.50 | Y 60% | 0.13 | 1.00 | 1.28 | 0.81 |
| 40 | 2.52 | Y 99% | 0.78 | 0.95 | 0.63 | 0.79 |
| 41 | 2.54 | Y 79% | 0.38 | 1.02 | 0.75 | 0.72 |
| 42 | 2.56 | Y 99% | 0.59 | 0.92 | 0.67 | 0.72 |
| 43 | 2.59 | Y 62% | 0.49 | 1.38 | 1.04 | 0.97 |
| 44 | 2.60 | Y 99% | 0.61 | 1.08 | 0.56 | 0.75 |
| 45 | 2.62 | Y 99% | 0.42 | 0.95 | 0.36 | 0.57 |
| 46 | 2.70 | Y 82% | 0.63 | 0.82 | 0.87 | 0.77 |
| 47 | 2.71 | Y 82% | 0.55 | 1.01 | 0.82 | 0.79 |
| 48 | 2.81 | Y 99% | 0.53 | 1.07 | 0.61 | 0.74 |
| 49 | 2.82 | Y 99% | 0.44 | 1.03 | 0.56 | 0.68 |
| 50 | 2.91 | Y 87% | −0.34 | −0.30 | 1.60 | 0.32 |
| 51 | 2.94 | Y 89% | −0.01 | −0.49 | 1.88 | 0.46 |
| 52 | 2.99 | Y 99% | 0.79 | 1.32 | 0.45 | 0.85 |
| 53 | 3.00 | Y 93% | 0.63 | 1.11 | 0.81 | 0.85 |
| 54 | 3.00 | Y 83% | 0.63 | 1.11 | 0.81 | 0.85 |
| 55 | 3.03 | Y 72% | 0.50 | 1.06 | 1.20 | 0.92 |
| 56 | 3.11 | Y 78% | 0.11 | 0.59 | 1.39 | 0.70 |
| 57 | 3.13 | Y 72% | 0.65 | 1.16 | 1.50 | 1.10 |
| 58 | 3.20 | Sr 50% | 0.52 | 1.45 | 1.54 | 1.17 |
| 59 | 3.22 | Y 99% | 0.31 | 0.15 | 1.39 | 0.62 |
| 60 | 3.24 | Y 99% | 0.25 | 0.22 | 1.39 | 0.62 |
| 61 | 3.29 | Sr 53% | 0.82 | 1.56 | 1.47 | 1.28 |
| 62 | 3.37 | Y 82% | 0.55 | 1.00 | 1.18 | 0.91 |
| 63 | 3.39 | Y 99% | 0.55 | 1.09 | 0.86 | 0.83 |
| 64 | 3.39 | Y 86% | 0.55 | 1.09 | 0.86 | 0.83 |
| 65 | 3.40 | Y 99% | 0.40 | 1.35 | 0.47 | 0.74 |
| 66 | 3.47 | Y 75% | 0.42 | 0.86 | 1.64 | 0.97 |
| 67 | 3.49 | Y 89% | 0.27 | 1.13 | 1.03 | 0.81 |
| 68 | 3.52 | Y 83% | 0.13 | 1.24 | 0.84 | 0.74 |
| 69 | 3.54 | Y 88% | 0.34 | 1.10 | 1.05 | 0.83 |
| 70 | 3.55 | Y 99% | 0.26 | 1.10 | 0.68 | 0.68 |
| 71 | 3.55 | Y 99% | 0.26 | 1.10 | 0.68 | 0.68 |
| 72 | 3.57 | Y 69% | 0.55 | 1.17 | 1.49 | 1.07 |
| 73 | 3.61 | Y 83% | 0.23 | 0.66 | 1.72 | 0.87 |
| 74 | 3.63 | Y 100% | 0.61 | 1.54 | 0.31 | 0.82 |
| 75 | 3.66 | Y 99% | 0.54 | 1.56 | 0.42 | 0.84 |
| 76 | 3.68 | Sr 56% | 0.52 | 1.57 | 1.94 | 1.35 |
| 77 | 3.72 | Y 99% | 0.45 | 0.55 | 0.93 | 0.65 |
| 78 | 3.73 | Y 99% | 0.50 | 0.57 | 0.92 | 0.66 |
| 79 | 3.82 | Y 87% | 0.12 | 2.16 | 0.87 | 1.05 |
| 80 | 3.86 | Y 89% | 0.16 | 2.00 | 1.02 | 1.06 |
| 81 | 3.97 | Y 92% | 0.30 | 0.82 | 1.35 | 0.82 |
| 82 | 4.01 | Y 90% | 0.48 | 0.76 | 1.19 | 0.81 |
| 83 | 4.05 | Y 95% | 0.32 | 1.45 | 1.08 | 0.95 |
| 84 | 4.06 | Y 95% | 0.32 | 1.45 | 1.08 | 0.95 |
| 85 | 4.12 | Y 94% | 0.40 | 1.35 | 1.08 | 0.94 |
| 86 | 4.12 | Y 93% | 0.40 | 1.35 | 1.08 | 0.94 |
| 87 | 4.13 | Y 93% | 0.55 | 1.64 | 0.79 | 0.99 |
| 88 | 4.14 | Y 93% | 0.64 | 1.74 | 0.83 | 1.07 |
| 89 | 4.33 | Y 96% | 0.36 | 1.27 | 1.03 | 0.89 |
| 90 | 4.34 | Y 96% | 0.47 | 1.47 | 0.99 | 0.98 |
| 91 | 4.42 | Y 98% | 0.27 | 1.52 | 1.38 | 1.06 |
| 92 | 4.42 | Y 97% | 0.27 | 1.52 | 1.38 | 1.06 |
| 93 | 4.44 | Y 95% | 0.29 | 1.42 | 1.29 | 1.00 |
| 94 | 4.47 | Y 96% | 0.57 | 2.06 | 0.78 | 1.14 |
| 95 | 4.49 | Y 97% | 0.64 | 1.94 | 0.79 | 1.12 |
| 96 | 4.56 | Y 95% | 0.28 | 1.20 | 1.67 | 1.05 |
| 97 | 6.53 | Al 91% | 0.34 | 1.42 | 0.77 | 0.84 |
| 98 | 6.54 | Al 91% | 0.33 | 1.51 | 0.74 | 0.86 |
| 99 | 6.57 | Al 91% | 1.25 | 1.34 | 0.91 | 1.17 |
| 100 | 6.58 | Al 90% | 1.30 | 1.41 | 0.80 | 1.17 |
| 101 | 6.63 | Al 83% | 1.71 | 1.51 | 0.36 | 1.19 |
| 102 | 6.63 | Al 83% | 1.71 | 1.51 | 0.36 | 1.19 |
| 103 | 6.64 | Al 82% | 1.71 | 1.51 | 0.36 | 1.19 |
| 104 | 6.64 | Al 82% | 1.94 | 1.96 | 0.11 | 1.34 |
| 105 | 6.75 | Al 83% | 1.55 | 0.74 | 0.95 | 1.08 |
| 106 | 6.75 | Al 83% | 1.55 | 0.74 | 0.95 | 1.08 |
| 107 | 6.78 | Al 83% | 1.65 | 0.98 | 0.88 | 1.17 |
| 108 | 6.80 | Al 83% | 1.69 | 0.87 | 0.94 | 1.16 |
| 109 | 6.82 | Al 81% | 1.63 | 0.37 | 1.36 | 1.12 |
| 110 | 6.97 | Al 80% | 1.44 | 0.04 | 1.65 | 1.04 |
| 111 | 7.05 | Al 93% | 1.35 | 1.25 | 0.69 | 1.10 |
| 112 | 7.07 | Al 75% | 1.33 | 1.04 | 1.17 | 1.18 |
| 113 | 7.08 | Al 75% | 1.35 | 1.14 | 1.12 | 1.20 |
| 114 | 7.13 | Al 93% | 1.33 | 1.20 | 0.84 | 1.12 |
| 115 | 7.13 | Al 93% | 1.33 | 1.20 | 0.84 | 1.12 |
| 116 | 7.14 | Al 92% | 1.38 | 1.23 | 0.83 | 1.15 |
| 117 | 7.20 | Al 92% | 1.42 | 1.22 | 0.88 | 1.17 |
| 118 | 7.21 | Al 92% | 1.41 | 1.22 | 0.89 | 1.17 |
| 119 | 7.35 | Al 76% | 1.19 | 0.33 | 1.30 | 0.94 |
| 120 | 7.37 | Al 76% | 1.22 | 0.35 | 1.29 | 0.95 |

Over the whole mesh, with the branches numbered by frequency at each wave vector:

| Branch | Range (THz) | Mean γ | Its standard deviation | Heat capacity at 300 K (k) | Mostly |
| --- | --- | --- | --- | --- | --- |
| 1 | 0.48i to 1.26 | 2.20 | 2.06 | 0.953 | Sr 85% |
| 2 | 0.20 to 1.38 | 0.66 | 1.12 | 0.998 | Y 52% |
| 3 | 0.26 to 1.41 | 0.86 | 0.70 | 0.997 | Y 54% |
| 4 | 0.33 to 1.57 | 0.91 | 0.69 | 0.997 | Sr 48% |
| 5 | 0.36 to 1.60 | 0.86 | 0.45 | 0.996 | Sr 48% |
| 6 | 0.45 to 1.86 | 0.72 | 0.36 | 0.995 | Sr 54% |
| 7 | 0.52 to 1.96 | 0.74 | 0.24 | 0.995 | Y 54% |
| 8 | 0.61 to 2.07 | 0.68 | 0.22 | 0.994 | Y 57% |
| 9 | 0.65 to 2.10 | 0.74 | 0.24 | 0.994 | Y 60% |
| 10 | 0.69 to 2.13 | 0.68 | 0.21 | 0.994 | Y 62% |
| 11 | 0.83 to 2.17 | 0.72 | 0.23 | 0.993 | Y 65% |
| 12 | 0.90 to 2.23 | 0.69 | 0.20 | 0.993 | Y 63% |
| 13 | 0.97 to 2.32 | 0.66 | 0.17 | 0.992 | Y 68% |
| 14 | 1.04 to 2.35 | 0.68 | 0.19 | 0.992 | Y 65% |
| 15 | 1.07 to 2.35 | 0.70 | 0.25 | 0.992 | Y 65% |
| 16 | 1.16 to 2.41 | 0.67 | 0.20 | 0.991 | Y 67% |
| 17 | 1.24 to 2.48 | 0.71 | 0.18 | 0.991 | Y 66% |
| 18 | 1.28 to 2.55 | 0.67 | 0.16 | 0.991 | Y 70% |
| 19 | 1.33 to 2.55 | 0.68 | 0.18 | 0.990 | Y 69% |
| 20 | 1.48 to 2.58 | 0.68 | 0.16 | 0.990 | Y 70% |
| 21 | 1.55 to 2.59 | 0.70 | 0.17 | 0.990 | Y 69% |
| 22 | 1.60 to 2.63 | 0.72 | 0.14 | 0.989 | Y 69% |
| 23 | 1.65 to 2.64 | 0.71 | 0.11 | 0.989 | Y 71% |
| 24 | 1.77 to 2.66 | 0.68 | 0.12 | 0.989 | Y 74% |
| 25 | 1.78 to 2.68 | 0.69 | 0.14 | 0.988 | Y 72% |
| 26 | 1.82 to 2.70 | 0.68 | 0.11 | 0.988 | Y 74% |
| 27 | 1.91 to 2.72 | 0.69 | 0.15 | 0.988 | Y 74% |
| 28 | 2.02 to 2.75 | 0.66 | 0.12 | 0.987 | Y 74% |
| 29 | 2.05 to 2.77 | 0.65 | 0.14 | 0.987 | Y 76% |
| 30 | 2.07 to 2.80 | 0.66 | 0.13 | 0.987 | Y 76% |
| 31 | 2.18 to 2.82 | 0.67 | 0.12 | 0.986 | Y 77% |
| 32 | 2.20 to 2.84 | 0.68 | 0.10 | 0.986 | Y 78% |
| 33 | 2.23 to 2.85 | 0.71 | 0.12 | 0.986 | Y 77% |
| 34 | 2.28 to 2.91 | 0.70 | 0.13 | 0.985 | Y 76% |
| 35 | 2.32 to 2.93 | 0.70 | 0.14 | 0.985 | Y 78% |
| 36 | 2.35 to 2.98 | 0.69 | 0.12 | 0.984 | Y 74% |
| 37 | 2.39 to 3.00 | 0.74 | 0.12 | 0.984 | Y 74% |
| 38 | 2.44 to 3.02 | 0.71 | 0.11 | 0.984 | Y 77% |
| 39 | 2.49 to 3.03 | 0.76 | 0.10 | 0.983 | Y 79% |
| 40 | 2.50 to 3.06 | 0.74 | 0.10 | 0.983 | Y 80% |
| 41 | 2.54 to 3.09 | 0.76 | 0.10 | 0.983 | Y 79% |
| 42 | 2.56 to 3.12 | 0.75 | 0.10 | 0.982 | Y 79% |
| 43 | 2.58 to 3.14 | 0.77 | 0.09 | 0.982 | Y 80% |
| 44 | 2.61 to 3.18 | 0.78 | 0.10 | 0.982 | Y 80% |
| 45 | 2.63 to 3.21 | 0.81 | 0.11 | 0.981 | Y 79% |
| 46 | 2.69 to 3.26 | 0.82 | 0.10 | 0.981 | Y 79% |
| 47 | 2.73 to 3.28 | 0.80 | 0.09 | 0.980 | Y 81% |
| 48 | 2.77 to 3.32 | 0.82 | 0.12 | 0.980 | Y 80% |
| 49 | 2.78 to 3.37 | 0.83 | 0.11 | 0.980 | Y 80% |
| 50 | 2.80 to 3.40 | 0.84 | 0.14 | 0.979 | Y 78% |
| 51 | 2.84 to 3.45 | 0.84 | 0.10 | 0.979 | Y 81% |
| 52 | 2.85 to 3.47 | 0.87 | 0.12 | 0.978 | Y 79% |
| 53 | 2.87 to 3.51 | 0.89 | 0.10 | 0.978 | Y 80% |
| 54 | 2.89 to 3.53 | 0.92 | 0.10 | 0.978 | Y 79% |
| 55 | 2.92 to 3.60 | 0.92 | 0.09 | 0.977 | Y 81% |
| 56 | 2.96 to 3.62 | 0.96 | 0.11 | 0.977 | Y 80% |
| 57 | 3.01 to 3.64 | 0.97 | 0.08 | 0.976 | Y 80% |
| 58 | 3.05 to 3.67 | 1.00 | 0.09 | 0.976 | Y 77% |
| 59 | 3.09 to 3.69 | 0.97 | 0.10 | 0.976 | Y 79% |
| 60 | 3.11 to 3.70 | 0.99 | 0.11 | 0.975 | Y 78% |
| 61 | 3.12 to 3.74 | 1.02 | 0.11 | 0.975 | Y 75% |
| 62 | 3.14 to 3.77 | 1.01 | 0.13 | 0.974 | Y 76% |
| 63 | 3.17 to 3.80 | 0.99 | 0.10 | 0.974 | Y 76% |
| 64 | 3.19 to 3.81 | 1.03 | 0.12 | 0.974 | Y 77% |
| 65 | 3.22 to 3.83 | 0.99 | 0.09 | 0.973 | Y 81% |
| 66 | 3.24 to 3.85 | 1.03 | 0.09 | 0.973 | Y 79% |
| 67 | 3.27 to 3.88 | 1.00 | 0.10 | 0.973 | Y 83% |
| 68 | 3.31 to 3.89 | 1.03 | 0.11 | 0.972 | Y 79% |
| 69 | 3.37 to 3.94 | 1.01 | 0.11 | 0.972 | Y 81% |
| 70 | 3.38 to 3.95 | 1.05 | 0.13 | 0.971 | Y 80% |
| 71 | 3.44 to 3.96 | 1.01 | 0.09 | 0.971 | Y 87% |
| 72 | 3.48 to 4.01 | 1.03 | 0.12 | 0.970 | Y 81% |
| 73 | 3.51 to 4.03 | 1.01 | 0.13 | 0.970 | Y 91% |
| 74 | 3.51 to 4.04 | 1.03 | 0.13 | 0.970 | Y 88% |
| 75 | 3.56 to 4.07 | 1.03 | 0.09 | 0.969 | Y 91% |
| 76 | 3.56 to 4.07 | 1.04 | 0.09 | 0.969 | Y 88% |
| 77 | 3.65 to 4.09 | 1.02 | 0.12 | 0.968 | Y 92% |
| 78 | 3.66 to 4.10 | 1.04 | 0.11 | 0.968 | Y 91% |
| 79 | 3.68 to 4.14 | 1.07 | 0.08 | 0.967 | Y 90% |
| 80 | 3.69 to 4.15 | 1.10 | 0.08 | 0.967 | Y 89% |
| 81 | 3.79 to 4.16 | 1.07 | 0.10 | 0.966 | Y 93% |
| 82 | 3.81 to 4.17 | 1.09 | 0.10 | 0.966 | Y 92% |
| 83 | 3.87 to 4.21 | 1.07 | 0.11 | 0.965 | Y 94% |
| 84 | 3.88 to 4.22 | 1.07 | 0.09 | 0.965 | Y 94% |
| 85 | 4.04 to 4.27 | 1.05 | 0.07 | 0.964 | Y 95% |
| 86 | 4.05 to 4.29 | 1.06 | 0.07 | 0.964 | Y 94% |
| 87 | 4.12 to 4.30 | 1.00 | 0.08 | 0.963 | Y 94% |
| 88 | 4.13 to 4.32 | 1.03 | 0.09 | 0.963 | Y 95% |
| 89 | 4.20 to 4.34 | 1.04 | 0.12 | 0.962 | Y 96% |
| 90 | 4.20 to 4.35 | 1.03 | 0.10 | 0.962 | Y 95% |
| 91 | 4.25 to 4.41 | 1.01 | 0.07 | 0.961 | Y 94% |
| 92 | 4.27 to 4.45 | 1.04 | 0.11 | 0.961 | Y 96% |
| 93 | 4.34 to 4.47 | 0.94 | 0.05 | 0.960 | Y 94% |
| 94 | 4.37 to 4.49 | 0.92 | 0.07 | 0.959 | Y 94% |
| 95 | 4.37 to 4.54 | 0.99 | 0.10 | 0.959 | Y 96% |
| 96 | 4.45 to 4.58 | 1.00 | 0.09 | 0.958 | Y 95% |
| 97 | 6.21 to 6.54 | 0.98 | 0.07 | 0.919 | Al 83% |
| 98 | 6.23 to 6.55 | 1.00 | 0.07 | 0.918 | Al 83% |
| 99 | 6.57 to 6.76 | 1.16 | 0.03 | 0.910 | Al 91% |
| 100 | 6.58 to 6.78 | 1.16 | 0.03 | 0.910 | Al 91% |
| 101 | 6.63 to 6.81 | 1.22 | 0.02 | 0.908 | Al 84% |
| 102 | 6.64 to 6.82 | 1.23 | 0.03 | 0.908 | Al 84% |
| 103 | 6.64 to 6.82 | 1.23 | 0.02 | 0.908 | Al 84% |
| 104 | 6.64 to 6.83 | 1.26 | 0.03 | 0.908 | Al 84% |
| 105 | 6.73 to 6.90 | 1.17 | 0.04 | 0.906 | Al 83% |
| 106 | 6.74 to 6.91 | 1.18 | 0.03 | 0.906 | Al 83% |
| 107 | 6.79 to 6.93 | 1.16 | 0.04 | 0.905 | Al 84% |
| 108 | 6.80 to 6.95 | 1.10 | 0.02 | 0.904 | Al 83% |
| 109 | 6.83 to 6.96 | 1.13 | 0.02 | 0.904 | Al 83% |
| 110 | 6.96 to 7.02 | 1.05 | 0.02 | 0.902 | Al 84% |
| 111 | 7.03 to 7.11 | 1.15 | 0.03 | 0.900 | Al 82% |
| 112 | 7.05 to 7.13 | 1.18 | 0.02 | 0.899 | Al 81% |
| 113 | 7.07 to 7.36 | 0.96 | 0.13 | 0.895 | Al 87% |
| 114 | 7.12 to 7.38 | 0.97 | 0.10 | 0.894 | Al 88% |
| 115 | 7.12 to 7.88 | 1.02 | 0.08 | 0.889 | Al 86% |
| 116 | 7.13 to 7.97 | 1.06 | 0.06 | 0.888 | Al 86% |
| 117 | 7.20 to 8.04 | 1.05 | 0.06 | 0.886 | Al 85% |
| 118 | 7.20 to 8.04 | 1.07 | 0.06 | 0.885 | Al 85% |
| 119 | 7.35 to 8.12 | 1.02 | 0.06 | 0.883 | Al 82% |
| 120 | 7.37 to 8.12 | 1.03 | 0.05 | 0.883 | Al 82% |

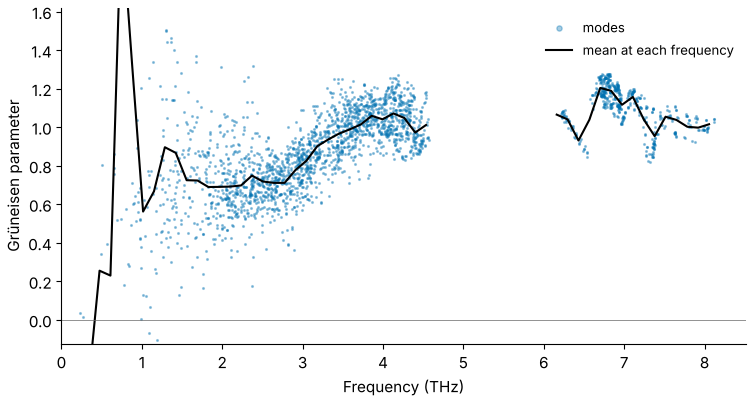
The volume Grüneisen parameters of 2,500 modes of S11 picked at random from the mesh, of which 34 lie outside the plot. A positive one softens as the crystal swells. Modes with a negative one hold 0.5% of the heat capacity at 300 K.

#### Expansion to first order

Warming at a fixed cell builds up a thermal pressure, positive in compression, whose slope with temperature is Σ c·γᵢ/V over the modes, where c is a mode's heat capacity. Letting the cell yield turns that into α = S·Σ c·γ/V. At 300 K, Cv = 2.8893 k per atom and V = 31.617 Å³ per atom, so Cv/V = 1.2617 MPa/K.

| Direction | γ, weighted by heat capacity | Thermal pressure's slope (MPa/K) | α (10⁻⁶/K) |
| --- | --- | --- | --- |
| xx | 1.114 | 1.405 | 14.99 |
| yy | 0.840 | 1.060 | 6.49 |
| zz | 0.802 | 1.012 | 9.82 |
| yz | −0.004 | −0.005 | −0.78 |
| xz | 0.002 | 0.003 | 0.31 |
| xy | −0.001 | −0.001 | −0.03 |

The first three add up to a volume coefficient of 31.3×10⁻⁶/K, and the shears are engineering strains. The tensor's principal values are 6.4, 9.9, 15.0×10⁻⁶/K. Zero-point motion alone swells the static cell by 0.32% in volume. The heat capacity at constant pressure adds T·V·α·C·α, which is 0.0260 k per atom at 300 K.

| T (K) | γ = αBV/Cv | α along a (10⁻⁶/K) | along b | along c | α volume | Volume over the static one (%) | Cp (J/(K mol of atoms)) |
| --- | --- | --- | --- | --- | --- | --- | --- |
| 30 | 0.815 | 3.39 | 0.08 | 2.65 | 5.84 | 0.321 | 4.974 |
| 40 | 0.826 | 5.30 | 0.95 | 3.76 | 9.63 | 0.329 | 8.100 |
| 50 | 0.840 | 6.91 | 1.88 | 4.77 | 13.13 | 0.340 | 10.856 |
| 75 | 0.866 | 9.81 | 3.76 | 6.65 | 19.69 | 0.382 | 15.806 |
| 100 | 0.880 | 11.61 | 4.96 | 7.78 | 23.77 | 0.437 | 18.775 |
| 125 | 0.889 | 12.74 | 5.70 | 8.48 | 26.31 | 0.499 | 20.602 |
| 150 | 0.894 | 13.48 | 6.18 | 8.93 | 27.95 | 0.567 | 21.775 |
| 200 | 0.900 | 14.32 | 6.72 | 9.43 | 29.80 | 0.712 | 23.116 |
| 250 | 0.902 | 14.75 | 7.00 | 9.68 | 30.75 | 0.864 | 23.820 |
| 300 | 0.904 | 14.99 | 7.16 | 9.83 | 31.30 | 1.019 | 24.240 |
| 350 | 0.905 | 15.15 | 7.25 | 9.92 | 31.64 | 1.177 | 24.516 |
| 400 | 0.906 | 15.25 | 7.32 | 9.98 | 31.86 | 1.335 | 24.711 |
| 450 | 0.906 | 15.32 | 7.36 | 10.02 | 32.02 | 1.495 | 24.859 |
| 500 | 0.906 | 15.37 | 7.40 | 10.05 | 32.13 | 1.655 | 24.977 |
| 600 | 0.907 | 15.44 | 7.44 | 10.09 | 32.28 | 1.978 | 25.159 |
| 700 | 0.907 | 15.48 | 7.46 | 10.12 | 32.37 | 2.301 | 25.301 |
| 800 | 0.907 | 15.51 | 7.48 | 10.13 | 32.42 | 2.625 | 25.420 |
| 900 | 0.907 | 15.53 | 7.49 | 10.14 | 32.46 | 2.949 | 25.527 |
| 1000 | 0.907 | 15.54 | 7.50 | 10.15 | 32.49 | 3.274 | 25.626 |

Under 30 K the mesh is too coarse for the few modes that count.

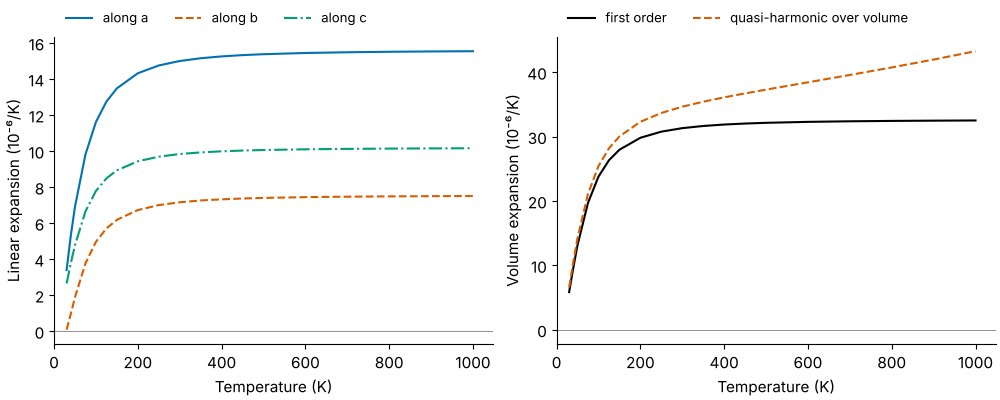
The coefficients of thermal expansion of S11, along the conventional cell's axes to first order (left) and of its volume (right). The quasi-harmonic curve ends where its least free energy leaves the volumes in the fit, or at 1,000 K.

#### The quasi-harmonic approximation over volume

At each of these volumes the cell's shape and the atoms were relaxed in the static potential, and the phonons were calculated again. Energies are in meV per atom, the static one being measured from the static minimum.

| Change (%) | Volume (Å³/atom) | Static energy | Static pressure (GPa) | Lowest mode (THz) | Mean (THz) | Phonons' free energy at 0 K | 300 K | 600 K | 900 K | In the fit |
| --- | --- | --- | --- | --- | --- | --- | --- | --- | --- | --- |
| −3.5 | 30.511 | 4.64 | 1.381 | 0.47i | 3.943 | 24.46 | −43.44 | −196.71 | −390.02 | yes |
| −2.0 | 30.985 | 1.48 | 0.761 | 0.49i | 3.884 | 24.10 | −44.60 | −198.97 | −393.39 | yes |
| −1.0 | 31.301 | 0.36 | 0.372 | 0.49i | 3.846 | 23.86 | −45.37 | −200.45 | −395.60 | yes |
| 0.0 | 31.617 | 0.00 | 0.000 | 0.48i | 3.809 | 23.63 | −46.13 | −201.93 | −397.81 | yes |
| 1.0 | 31.933 | 0.35 | −0.357 | 0.48i | 3.773 | 23.41 | −46.84 | −203.30 | −399.85 | yes |
| 2.0 | 32.250 | 1.40 | −0.702 | 0.48i | 3.738 | 23.19 | −47.54 | −204.66 | −401.88 | yes |
| 3.5 | 32.724 | 4.21 | −1.192 | 0.50i | 3.683 | 22.85 | −48.67 | −206.86 | −405.17 | yes |
| 5.0 | 33.198 | 8.42 | −1.642 | 0.59i | 3.624 | 22.48 | −50.08 | −209.61 | −409.28 | yes |
| 7.0 | 33.830 | 15.95 | −2.154 | 0.71i | 3.547 | 22.01 | −51.56 | −212.20 | −412.86 | no |
| 9.5 | 34.621 | 27.84 | −2.651 | 0.69i | 3.480 | 21.60 | −52.87 | −214.64 | −416.41 | no |

Modes that are imaginary or under 0.1 THz are left out of the sums, and take their entropy with them. So the fit uses the longest run of volumes round the static one in which a real lowest mode keeps a third of its frequency, the share that is left out changes by under 0.05%, the cell relaxed, and the results lie on smooth curves.

The static energy is fitted by a third-order Birch–Murnaghan curve, which gives the calculated pressures within 0.01 GPa, and the phonons' free energy by a parabola, which misses it at 300 K by at most 0.114 meV per atom. Their sum F is least at the equilibrium volume. There B = V·∂²F/∂V², α = (∂s/∂V)/B with s the entropy, and Cp = Cv + T·V·B·α².

| T (K) | Volume (Å³/atom) | B (GPa) | α volume (10⁻⁶/K) | The same to first order | Cp (J/(K mol of atoms)) |
| --- | --- | --- | --- | --- | --- |
| 0 | 31.7186 | 36.2 | 0.0 | 0.0 | 0.000 |
| 50 | 31.7274 | 36.1 | 14.2 | 13.1 | 10.890 |
| 75 | 31.7415 | 36.0 | 21.1 | 19.7 | 15.847 |
| 100 | 31.7596 | 35.9 | 25.4 | 23.8 | 18.816 |
| 125 | 31.7811 | 35.7 | 28.2 | 26.3 | 20.641 |
| 150 | 31.8046 | 35.6 | 30.0 | 27.9 | 21.813 |
| 200 | 31.8543 | 35.3 | 32.3 | 29.8 | 23.152 |
| 250 | 31.9068 | 35.0 | 33.7 | 30.8 | 23.858 |
| 300 | 31.9612 | 34.7 | 34.6 | 31.3 | 24.282 |
| 350 | 32.0176 | 34.4 | 35.4 | 31.6 | 24.565 |
| 400 | 32.0747 | 34.1 | 36.1 | 31.9 | 24.770 |
| 450 | 32.1332 | 33.8 | 36.7 | 32.0 | 24.929 |
| 500 | 32.1923 | 33.4 | 37.3 | 32.1 | 25.060 |
| 600 | 32.3146 | 32.8 | 38.4 | 32.3 | 25.274 |
| 700 | 32.4409 | 32.1 | 39.6 | 32.4 | 25.458 |
| 800 | 32.5712 | 31.5 | 40.7 | 32.4 | 25.628 |
| 900 | 32.7063 | 30.8 | 42.0 | 32.5 | 25.797 |
| 1000 | 32.8460 | 30.1 | 43.3 | 32.5 | 25.969 |

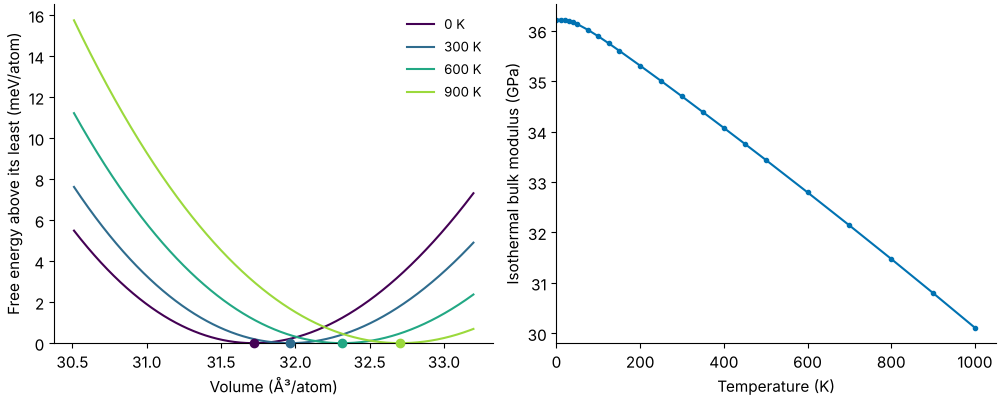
The fitted quasi-harmonic free energy of S11 against volume, each curve measured from its own lowest value, with a dot on each minimum that lies inside the range (left). The bulk modulus is the curvature at the minimum (right).

#### Error bars

The first-order calculation was repeated with a supercell of 1280 atoms, a mesh of 16×10×2 and strains of ±1.0%. Its lowest mode is 0.42i THz. At 300 K the two runs give the following.

| Run | α along a (10⁻⁶/K) | along b | along c | α volume | γ = αBV/Cv | Static B (GPa) | Cp (J/(K mol of atoms)) | Entropy (J/(K mol of atoms)) |
| --- | --- | --- | --- | --- | --- | --- | --- | --- |
| Main | 14.99 | 7.16 | 9.83 | 31.30 | 0.90 | 36.44 | 24.24 | 40.71 |
| Repeated | 14.66 | 7.27 | 10.33 | 31.60 | 0.91 | 36.49 | 24.24 | 40.70 |

The fit over volume was repeated without an outer volume.

| Fit | B (GPa) | α volume (10⁻⁶/K) |
| --- | --- | --- |
| All volumes | 34.70 | 34.63 |
| Without the smallest | 34.03 | 34.68 |
| Without the largest | 35.86 | 31.88 |

| Value | Source | Arithmetic | Change |
| --- | --- | --- | --- |
| Volume expansion, first order (10⁻⁶/K) | supercell, mesh and strain | 31.60 − 31.30 | 0.30 |
| Volume expansion, first order (10⁻⁶/K) | the two theories | 34.63 − 31.30 | 3.33 |
| Volume expansion, quasi-harmonic over volume (10⁻⁶/K) | the two theories | 31.30 − 34.63 | −3.33 |
| Volume expansion, quasi-harmonic over volume (10⁻⁶/K) | the fit's range | 31.88 − 34.63 | −2.75 |
| Grüneisen parameter, αBV/Cv | supercell, mesh and strain | 0.91 − 0.90 | 0.01 |
| Grüneisen parameter, αBV/Cv | the two theories | 3.33 × 0.0289, which is BV/Cv in 10⁶ K | 0.10 |
| Cp (J/(K mol of atoms)) | supercell, mesh and strain | 24.24 − 24.24 | 0.00 |
| Cp (J/(K mol of atoms)) | the expansion's bar | 2 × 3.34/31.30 × 0.22, which is Cp − Cv | 0.05 |
| Vibrational entropy (J/(K mol of atoms)) | supercell, mesh and strain | 40.70 − 40.71 | −0.01 |
| Static bulk modulus (GPa) | supercell, mesh and strain | 36.49 − 36.44 | 0.05 |
| Bulk modulus, quasi-harmonic over volume (GPa) | the fit's range | 35.86 − 34.70 | 1.16 |

A value's bar is the root of the sum of the squares of its changes, and at least one in the last place that is printed.

### The polymorph's values

| At 300 K | Value | Error bar | The bar covers |
| --- | --- | --- | --- |
| Volume expansion, first order (10⁻⁶/K) | 31.3 | ±3.3 | supercell, mesh and strain; the two theories |
| Volume expansion, quasi-harmonic over volume (10⁻⁶/K) | 34.6 | ±4.3 | the two theories; the fit's range |
| Grüneisen parameter, αBV/Cv | 0.90 | ±0.10 | supercell, mesh and strain; the two theories |
| Cp (J/(K mol of atoms)) | 24.24 | ±0.05 | supercell, mesh and strain; the expansion's bar |
| Vibrational entropy (J/(K mol of atoms)) | 40.71 | ±0.01 | supercell, mesh and strain |
| Static bulk modulus (GPa) | 36.4 | ±0.1 | supercell, mesh and strain |
| Bulk modulus, quasi-harmonic over volume (GPa) | 34.7 | ±1.2 | the fit's range |
| Cp (J/(g K)) | 0.318 | ±0.001 | supercell, mesh and strain; the expansion's bar |
| Debye temperature of the hot limit, from the mean square frequency (K) | 262 | not calculated | nothing |

The linear expansion of S11 at 300 K, to first order and in 10⁻⁶/K, is:

| Run | Along a | Along b | Along c | Least principal value | Middle | Greatest |
| --- | --- | --- | --- | --- | --- | --- |
| Main | 15.0 | 7.2 | 9.8 | 6.4 | 9.9 | 15.0 |
| Repeated with other settings | 14.7 | 7.3 | 10.3 | 6.6 | 10.3 | 14.7 |

No bar covers anharmonicity beyond the quasi-harmonic level or the functional's error. For these phonons DFT's structure of S11 was relaxed afresh in the learned potential, which changed it by −1.5% in volume and up to 0.44 Å in an atom's place. The phonons are those of the result, which can differ from the search's structure too. With the force constants interpolated between the supercell's own wave vectors, S11 has imaginary modes down to 0.55i THz, which are left out of any sum that meets them. At q = (0, 1/2, 0) in the conventional cell's reciprocal axes, interpolation gives 0.55i THz, and a supercell that holds that wave vector gives 0.55i THz. So the structure may distort when cold, and values that hang on the lowest modes are unsure. Values above room temperature assume that the phase survives. The electrons' heat capacity is left out.

The route over volume fits a parabola to the phonons' free energy and entropy. On the same volumes, other polynomials give:

| T (K) | Fit | Volume expansion (10⁻⁶/K) | Bulk modulus (GPa) |
| --- | --- | --- | --- |
| 900 | Parabola, as above | 42.0 | 30.8 |
| 900 | Cubic | 70.1 | 19.7 |
| 900 | Quartic | 112.3 | 12.0 |

So these quasi-harmonic values hang on the fit's order, which no bar covers. The higher orders also follow the noise more, so they don't replace the parabola's.

## Thermal conductivity of the lattice of polymorph S11

The phonons here are calculated in the learned interatomic potential that was used for the structure search.

Phonons carry heat in two ways. Each mode travels as a particle until it is scattered, which gives κ = Σ c·v·v·τ/V from its heat capacity c, group velocity v and lifetime τ. Where branches lie closer together than their widths, heat also passes between them like a wave. That second part, the coherence, comes from the terms of the Green–Kubo formula that join two different branches at one wave vector, each weighted by a Lorentzian of their difference in frequency with the sum of their widths. It is negligible in simple crystals, but its share grows with temperature, and it can dominate in large or soft cells. Both need the modes' widths, and so the cubic part of the energy.

### Polymorph S11

The structure (40 atoms in the primitive cell) is at rest in the potential, and its harmonic constants come from a supercell of 2240 atoms.

#### How anharmonic it is

Six supercells were drawn at each temperature from the harmonic phonons' own distribution of displacements, with zero-point motion and without modes under 0.3 THz. The measure is the rms of the force that the harmonic constants miss, over the rms of the whole force. The test's supercell is smaller than the phonons', and has harmonic constants of its own. Perturbation theory is taken here to be rough where that passes 0.4.

| T (K) | All atoms | Al | Sr | Y |
| --- | --- | --- | --- | --- |
| 100 | 0.140 | 0.139 | 0.127 | 0.141 |
| 300 | 0.209 | 0.218 | 0.215 | 0.205 |
| 600 | 0.298 | 0.318 | 0.296 | 0.291 |

#### Third-order force constants

Each atom of the primitive cell was moved by ±0.03 Å along each axis, together with each atom within 6.92 Å of it, in a supercell of 320 atoms. That took 72,288 supercells. From the force F on a third atom, Φ = −[F(+,+) − F(+,−) − F(−,+) + F(−,−)]/(4h²), where h is the step. The constants were kept for the 62,536 ordered sets of three atoms, the first in the primitive cell, that all lie within that range of one another. They should not depend on the order of the three, and averaging over the orders changed them by 4.17%. They should also sum to zero over any one atom, since moving the whole crystal costs nothing. The cut-off breaks that rule slightly, and restoring it changed them by 2.35%.

#### Widths

A mode decays into two others, or merges with one, at a rate given by the golden rule, and its width is that rate over 2π. The sum runs over a mesh of 198 wave vectors, of which 100 are distinct, with tetrahedra for the conservation of energy. Natural isotopes add a width that doesn't depend on temperature. Widths here are full widths in THz, and a lifetime is τ = 1/(2π × width). These are the optical modes at Γ. The rule fails for a mode that is wider than its frequency, and overstates the isotopes' width in a flat branch.

| Mode | THz | Width at 100 K | 300 K | 600 K | From isotopes | Lifetime at 300 K (ps) |
| --- | --- | --- | --- | --- | --- | --- |
| 4 | 0.12 | 0.0015 | 0.0048 | 0.0097 | 0.0000 | 33.0 |
| 5 | 0.34 | 0.0022 | 0.0075 | 0.0152 | 0.0000 | 21.3 |
| 6 | 0.42 | 0.0019 | 0.0068 | 0.0138 | 0.0000 | 23.5 |
| 7 | 0.53 | 0.0038 | 0.0135 | 0.0276 | 0.0000 | 11.8 |
| 8 | 0.59 | 0.0055 | 0.0187 | 0.0381 | 0.0000 | 8.50 |
| 9 | 0.60 | 0.0029 | 0.0094 | 0.0189 | 0.0000 | 16.9 |
| 10 | 0.66 | 0.0051 | 0.0174 | 0.0353 | 0.0000 | 9.13 |
| 11 | 0.82 | 0.0104 | 0.0341 | 0.0689 | 0.0000 | 4.67 |
| 12 | 0.84 | 0.0021 | 0.0072 | 0.0145 | 0.0000 | 22.2 |
| 13 | 0.90 | 0.0045 | 0.0151 | 0.0305 | 0.0000 | 10.6 |
| 14 | 1.00 | 0.0137 | 0.0444 | 0.0895 | 0.0000 | 3.59 |
| 15 | 1.07 | 0.0076 | 0.0258 | 0.0523 | 0.0000 | 6.16 |
| 16 | 1.20 | 0.0111 | 0.0368 | 0.0743 | 0.0000 | 4.33 |
| 17 | 1.22 | 0.0081 | 0.0268 | 0.0542 | 0.0000 | 5.93 |
| 18 | 1.24 | 0.0077 | 0.0260 | 0.0525 | 0.0000 | 6.13 |
| 19 | 1.33 | 0.0062 | 0.0205 | 0.0414 | 0.0000 | 7.75 |
| 20 | 1.50 | 0.0209 | 0.0640 | 0.1284 | 0.0000 | 2.48 |
| 21 | 1.54 | 0.0113 | 0.0371 | 0.0749 | 0.0000 | 4.28 |
| 22 | 1.56 | 0.0222 | 0.0693 | 0.1390 | 0.0000 | 2.30 |
| 23 | 1.64 | 0.0120 | 0.0389 | 0.0785 | 0.0000 | 4.08 |
| 24 | 1.76 | 0.0113 | 0.0375 | 0.0756 | 0.0000 | 4.24 |
| 25 | 1.80 | 0.0111 | 0.0363 | 0.0733 | 0.0001 | 4.38 |
| 26 | 1.83 | 0.0123 | 0.0396 | 0.0797 | 0.0001 | 4.01 |
| 27 | 1.97 | 0.0138 | 0.0428 | 0.0860 | 0.0000 | 3.71 |
| 28 | 2.00 | 0.0094 | 0.0300 | 0.0604 | 0.0000 | 5.30 |
| 29 | 2.09 | 0.0170 | 0.0557 | 0.1123 | 0.0000 | 2.86 |
| 30 | 2.10 | 0.0187 | 0.0610 | 0.1230 | 0.0000 | 2.61 |
| 31 | 2.22 | 0.0088 | 0.0286 | 0.0575 | 0.0000 | 5.57 |
| 32 | 2.23 | 0.0089 | 0.0290 | 0.0585 | 0.0000 | 5.48 |
| 33 | 2.23 | 0.0122 | 0.0396 | 0.0799 | 0.0000 | 4.01 |
| 34 | 2.25 | 0.0138 | 0.0441 | 0.0888 | 0.0000 | 3.61 |
| 35 | 2.36 | 0.0205 | 0.0647 | 0.1301 | 0.0001 | 2.46 |
| 36 | 2.39 | 0.0134 | 0.0426 | 0.0858 | 0.0001 | 3.73 |
| 37 | 2.44 | 0.0113 | 0.0363 | 0.0731 | 0.0001 | 4.38 |
| 38 | 2.49 | 0.0274 | 0.0826 | 0.1653 | 0.0002 | 1.92 |
| 39 | 2.50 | 0.0215 | 0.0657 | 0.1317 | 0.0001 | 2.42 |
| 40 | 2.52 | 0.0068 | 0.0233 | 0.0473 | 0.0000 | 6.83 |
| 41 | 2.54 | 0.0125 | 0.0399 | 0.0804 | 0.0000 | 3.99 |
| 42 | 2.56 | 0.0081 | 0.0284 | 0.0578 | 0.0000 | 5.60 |
| 43 | 2.59 | 0.0271 | 0.0836 | 0.1678 | 0.0001 | 1.90 |
| 44 | 2.60 | 0.0098 | 0.0375 | 0.0770 | 0.0000 | 4.24 |
| 45 | 2.62 | 0.0090 | 0.0325 | 0.0664 | 0.0000 | 4.89 |
| 46 | 2.70 | 0.0108 | 0.0343 | 0.0690 | 0.0000 | 4.64 |
| 47 | 2.71 | 0.0110 | 0.0351 | 0.0708 | 0.0000 | 4.53 |
| 48 | 2.81 | 0.0076 | 0.0281 | 0.0575 | 0.0000 | 5.66 |
| 49 | 2.82 | 0.0075 | 0.0268 | 0.0547 | 0.0000 | 5.94 |
| 50 | 2.91 | 0.0153 | 0.0501 | 0.1011 | 0.0000 | 3.18 |
| 51 | 2.94 | 0.0161 | 0.0540 | 0.1093 | 0.0000 | 2.95 |
| 52 | 2.99 | 0.0119 | 0.0474 | 0.0977 | 0.0000 | 3.36 |
| 53 | 3.00 | 0.0119 | 0.0448 | 0.0919 | 0.0000 | 3.55 |
| 54 | 3.00 | 0.0116 | 0.0403 | 0.0820 | 0.0000 | 3.94 |
| 55 | 3.03 | 0.0113 | 0.0355 | 0.0714 | 0.0001 | 4.47 |
| 56 | 3.11 | 0.0196 | 0.0612 | 0.1230 | 0.0001 | 2.60 |
| 57 | 3.13 | 0.0193 | 0.0600 | 0.1207 | 0.0001 | 2.65 |
| 58 | 3.20 | 0.0179 | 0.0536 | 0.1073 | 0.0002 | 2.96 |
| 59 | 3.22 | 0.0081 | 0.0287 | 0.0584 | 0.0000 | 5.55 |
| 60 | 3.24 | 0.0077 | 0.0270 | 0.0549 | 0.0000 | 5.90 |
| 61 | 3.29 | 0.0152 | 0.0457 | 0.0914 | 0.0003 | 3.46 |
| 62 | 3.37 | 0.0160 | 0.0500 | 0.1005 | 0.0001 | 3.18 |
| 63 | 3.39 | 0.0109 | 0.0368 | 0.0745 | 0.0000 | 4.33 |
| 64 | 3.39 | 0.0170 | 0.0541 | 0.1089 | 0.0000 | 2.94 |
| 65 | 3.40 | 0.0117 | 0.0393 | 0.0798 | 0.0000 | 4.04 |
| 66 | 3.47 | 0.0178 | 0.0551 | 0.1107 | 0.0001 | 2.88 |
| 67 | 3.49 | 0.0158 | 0.0493 | 0.0992 | 0.0000 | 3.23 |
| 68 | 3.52 | 0.0162 | 0.0500 | 0.1005 | 0.0000 | 3.18 |
| 69 | 3.54 | 0.0159 | 0.0494 | 0.0994 | 0.0000 | 3.22 |
| 70 | 3.55 | 0.0113 | 0.0386 | 0.0784 | 0.0000 | 4.12 |
| 71 | 3.55 | 0.0139 | 0.0459 | 0.0929 | 0.0000 | 3.46 |
| 72 | 3.57 | 0.0160 | 0.0491 | 0.0986 | 0.0001 | 3.23 |
| 73 | 3.61 | 0.0177 | 0.0544 | 0.1091 | 0.0000 | 2.92 |
| 74 | 3.63 | 0.0117 | 0.0407 | 0.0829 | 0.0000 | 3.91 |
| 75 | 3.66 | 0.0154 | 0.0541 | 0.1102 | 0.0000 | 2.94 |
| 76 | 3.68 | 0.0217 | 0.0634 | 0.1266 | 0.0004 | 2.50 |
| 77 | 3.72 | 0.0373 | 0.1221 | 0.2470 | 0.0000 | 1.30 |
| 78 | 3.73 | 0.0301 | 0.1009 | 0.2045 | 0.0000 | 1.58 |
| 79 | 3.82 | 0.0186 | 0.0552 | 0.1103 | 0.0000 | 2.88 |
| 80 | 3.86 | 0.0186 | 0.0551 | 0.1103 | 0.0000 | 2.89 |
| 81 | 3.97 | 0.0200 | 0.0585 | 0.1169 | 0.0000 | 2.72 |
| 82 | 4.01 | 0.0188 | 0.0558 | 0.1115 | 0.0000 | 2.85 |
| 83 | 4.05 | 0.0205 | 0.0595 | 0.1187 | 0.0000 | 2.68 |
| 84 | 4.06 | 0.0187 | 0.0545 | 0.1088 | 0.0000 | 2.92 |
| 85 | 4.12 | 0.0266 | 0.0778 | 0.1554 | 0.0000 | 2.05 |
| 86 | 4.12 | 0.0266 | 0.0779 | 0.1555 | 0.0000 | 2.04 |
| 87 | 4.13 | 0.0252 | 0.0736 | 0.1469 | 0.0000 | 2.16 |
| 88 | 4.14 | 0.0241 | 0.0697 | 0.1390 | 0.0000 | 2.28 |
| 89 | 4.33 | 0.0245 | 0.0708 | 0.1410 | 0.0000 | 2.25 |
| 90 | 4.34 | 0.0260 | 0.0747 | 0.1489 | 0.0000 | 2.13 |
| 91 | 4.42 | 0.0312 | 0.0906 | 0.1807 | 0.0000 | 1.76 |
| 92 | 4.42 | 0.0316 | 0.0917 | 0.1830 | 0.0000 | 1.73 |
| 93 | 4.44 | 0.0314 | 0.0903 | 0.1799 | 0.0000 | 1.76 |
| 94 | 4.47 | 0.0303 | 0.0889 | 0.1775 | 0.0000 | 1.79 |
| 95 | 4.49 | 0.0305 | 0.0884 | 0.1764 | 0.0000 | 1.80 |
| 96 | 4.56 | 0.0339 | 0.0970 | 0.1931 | 0.0000 | 1.64 |
| 97 | 6.53 | 0.0289 | 0.0778 | 0.1540 | 0.0000 | 2.04 |
| 98 | 6.54 | 0.0274 | 0.0731 | 0.1445 | 0.0000 | 2.18 |
| 99 | 6.57 | 0.0597 | 0.1558 | 0.3072 | 0.0000 | 1.02 |
| 100 | 6.58 | 0.0597 | 0.1560 | 0.3076 | 0.0000 | 1.02 |
| 101 | 6.63 | 0.0513 | 0.1337 | 0.2635 | 0.0000 | 1.19 |
| 102 | 6.63 | 0.0532 | 0.1390 | 0.2741 | 0.0000 | 1.14 |
| 103 | 6.64 | 0.0515 | 0.1341 | 0.2642 | 0.0000 | 1.19 |
| 104 | 6.64 | 0.0526 | 0.1365 | 0.2689 | 0.0000 | 1.17 |
| 105 | 6.75 | 0.0517 | 0.1379 | 0.2726 | 0.0000 | 1.15 |
| 106 | 6.75 | 0.0489 | 0.1279 | 0.2522 | 0.0000 | 1.24 |
| 107 | 6.78 | 0.0543 | 0.1428 | 0.2816 | 0.0000 | 1.11 |
| 108 | 6.80 | 0.0515 | 0.1343 | 0.2648 | 0.0000 | 1.18 |
| 109 | 6.82 | 0.0374 | 0.0962 | 0.1892 | 0.0000 | 1.66 |
| 110 | 6.97 | 0.0305 | 0.0779 | 0.1532 | 0.0000 | 2.04 |
| 111 | 7.05 | 0.0291 | 0.0741 | 0.1455 | 0.0000 | 2.15 |
| 112 | 7.07 | 0.0643 | 0.1885 | 0.3765 | 0.0000 | 0.844 |
| 113 | 7.08 | 0.0638 | 0.1870 | 0.3736 | 0.0000 | 0.851 |
| 114 | 7.13 | 0.0329 | 0.0838 | 0.1647 | 0.0000 | 1.90 |
| 115 | 7.13 | 0.0359 | 0.0926 | 0.1823 | 0.0000 | 1.72 |
| 116 | 7.14 | 0.0313 | 0.0790 | 0.1551 | 0.0000 | 2.01 |
| 117 | 7.20 | 0.0341 | 0.0861 | 0.1690 | 0.0000 | 1.85 |
| 118 | 7.21 | 0.0326 | 0.0824 | 0.1618 | 0.0000 | 1.93 |
| 119 | 7.35 | 0.0391 | 0.1014 | 0.1997 | 0.0000 | 1.57 |
| 120 | 7.37 | 0.0383 | 0.0981 | 0.1927 | 0.0000 | 1.62 |

Over the whole mesh at 300 K, with the branches numbered by frequency and the means weighted by heat capacity:

| Branch | Mean THz | Heat capacity (kJ/(m³ K)) | Mean speed (km/s) | Mean width (THz) | Particle conductivity (mW/(m K)) |
| --- | --- | --- | --- | --- | --- |
| 1 | 0.83 | 10.2 | 1.013 | 0.0650 | 33.2 |
| 2 | 1.04 | 10.8 | 1.019 | 0.0508 | 30.2 |
| 3 | 1.08 | 10.8 | 1.020 | 0.0516 | 52.7 |
| 4 | 1.25 | 10.9 | 0.960 | 0.0503 | 116.1 |
| 5 | 1.29 | 10.9 | 0.901 | 0.0525 | 32.2 |
| 6 | 1.48 | 10.9 | 0.950 | 0.0658 | 32.9 |
| 7 | 1.55 | 10.9 | 0.862 | 0.0502 | 21.9 |
| 8 | 1.61 | 10.9 | 0.888 | 0.0581 | 19.5 |
| 9 | 1.65 | 10.9 | 0.907 | 0.0507 | 20.7 |
| 10 | 1.70 | 10.8 | 0.953 | 0.0537 | 20.6 |
| 11 | 1.76 | 10.8 | 0.958 | 0.0481 | 24.4 |
| 12 | 1.80 | 10.8 | 0.891 | 0.0491 | 22.6 |
| 13 | 1.86 | 10.8 | 0.930 | 0.0471 | 20.2 |
| 14 | 1.90 | 10.8 | 0.887 | 0.0484 | 17.1 |
| 15 | 1.95 | 10.8 | 0.849 | 0.0516 | 16.1 |
| 16 | 1.99 | 10.8 | 0.823 | 0.0458 | 14.9 |
| 17 | 2.03 | 10.8 | 0.794 | 0.0488 | 13.3 |
| 18 | 2.07 | 10.8 | 0.788 | 0.0456 | 10.3 |
| 19 | 2.11 | 10.8 | 0.785 | 0.0454 | 11.6 |
| 20 | 2.15 | 10.8 | 0.714 | 0.0503 | 9.5 |
| 21 | 2.18 | 10.8 | 0.739 | 0.0494 | 11.5 |
| 22 | 2.22 | 10.8 | 0.736 | 0.0454 | 10.9 |
| 23 | 2.26 | 10.8 | 0.773 | 0.0441 | 11.1 |
| 24 | 2.29 | 10.8 | 0.758 | 0.0449 | 10.9 |
| 25 | 2.32 | 10.8 | 0.662 | 0.0477 | 6.7 |
| 26 | 2.36 | 10.8 | 0.653 | 0.0475 | 6.9 |
| 27 | 2.39 | 10.8 | 0.610 | 0.0473 | 6.1 |
| 28 | 2.42 | 10.8 | 0.543 | 0.0474 | 4.6 |
| 29 | 2.46 | 10.8 | 0.531 | 0.0492 | 4.6 |
| 30 | 2.49 | 10.8 | 0.586 | 0.0477 | 5.5 |
| 31 | 2.52 | 10.8 | 0.511 | 0.0467 | 4.1 |
| 32 | 2.56 | 10.8 | 0.446 | 0.0445 | 3.7 |
| 33 | 2.59 | 10.8 | 0.535 | 0.0440 | 6.7 |
| 34 | 2.63 | 10.8 | 0.512 | 0.0472 | 6.0 |
| 35 | 2.66 | 10.8 | 0.510 | 0.0468 | 5.0 |
| 36 | 2.71 | 10.7 | 0.685 | 0.0495 | 7.6 |
| 37 | 2.74 | 10.7 | 0.629 | 0.0512 | 5.7 |
| 38 | 2.77 | 10.7 | 0.551 | 0.0496 | 5.2 |
| 39 | 2.80 | 10.7 | 0.516 | 0.0496 | 5.0 |
| 40 | 2.82 | 10.7 | 0.519 | 0.0491 | 4.7 |
| 41 | 2.85 | 10.7 | 0.483 | 0.0499 | 3.6 |
| 42 | 2.89 | 10.7 | 0.512 | 0.0513 | 4.1 |
| 43 | 2.92 | 10.7 | 0.523 | 0.0500 | 4.6 |
| 44 | 2.95 | 10.7 | 0.547 | 0.0503 | 5.0 |
| 45 | 2.98 | 10.7 | 0.549 | 0.0525 | 4.6 |
| 46 | 3.01 | 10.7 | 0.486 | 0.0513 | 4.0 |
| 47 | 3.04 | 10.7 | 0.517 | 0.0509 | 4.1 |
| 48 | 3.08 | 10.7 | 0.441 | 0.0512 | 3.0 |
| 49 | 3.10 | 10.7 | 0.504 | 0.0502 | 4.0 |
| 50 | 3.13 | 10.7 | 0.500 | 0.0539 | 3.5 |
| 51 | 3.16 | 10.7 | 0.492 | 0.0539 | 3.9 |
| 52 | 3.19 | 10.7 | 0.500 | 0.0550 | 4.0 |
| 53 | 3.22 | 10.7 | 0.510 | 0.0559 | 3.9 |
| 54 | 3.25 | 10.7 | 0.522 | 0.0574 | 4.1 |
| 55 | 3.28 | 10.7 | 0.563 | 0.0559 | 4.3 |
| 56 | 3.31 | 10.7 | 0.518 | 0.0564 | 3.6 |
| 57 | 3.34 | 10.7 | 0.484 | 0.0555 | 2.9 |
| 58 | 3.37 | 10.7 | 0.455 | 0.0567 | 2.6 |
| 59 | 3.40 | 10.7 | 0.415 | 0.0546 | 2.5 |
| 60 | 3.43 | 10.6 | 0.465 | 0.0556 | 3.1 |
| 61 | 3.45 | 10.6 | 0.483 | 0.0574 | 2.9 |
| 62 | 3.48 | 10.6 | 0.493 | 0.0596 | 2.9 |
| 63 | 3.51 | 10.6 | 0.489 | 0.0576 | 3.1 |
| 64 | 3.53 | 10.6 | 0.512 | 0.0606 | 3.1 |
| 65 | 3.56 | 10.6 | 0.457 | 0.0571 | 2.7 |
| 66 | 3.58 | 10.6 | 0.434 | 0.0597 | 2.4 |
| 67 | 3.62 | 10.6 | 0.425 | 0.0578 | 2.4 |
| 68 | 3.64 | 10.6 | 0.419 | 0.0614 | 2.4 |
| 69 | 3.67 | 10.6 | 0.461 | 0.0592 | 2.6 |
| 70 | 3.69 | 10.6 | 0.406 | 0.0619 | 2.2 |
| 71 | 3.73 | 10.6 | 0.405 | 0.0634 | 2.0 |
| 72 | 3.75 | 10.6 | 0.425 | 0.0639 | 2.0 |
| 73 | 3.79 | 10.6 | 0.396 | 0.0678 | 1.7 |
| 74 | 3.80 | 10.6 | 0.406 | 0.0662 | 1.8 |
| 75 | 3.84 | 10.6 | 0.334 | 0.0661 | 1.2 |
| 76 | 3.85 | 10.6 | 0.342 | 0.0658 | 1.5 |
| 77 | 3.89 | 10.6 | 0.373 | 0.0688 | 1.6 |
| 78 | 3.90 | 10.6 | 0.359 | 0.0690 | 1.5 |
| 79 | 3.96 | 10.6 | 0.280 | 0.0670 | 1.1 |
| 80 | 3.97 | 10.6 | 0.290 | 0.0663 | 1.1 |
| 81 | 4.02 | 10.5 | 0.296 | 0.0708 | 1.0 |
| 82 | 4.03 | 10.5 | 0.285 | 0.0725 | 1.0 |
| 83 | 4.08 | 10.5 | 0.248 | 0.0752 | 0.9 |
| 84 | 4.09 | 10.5 | 0.252 | 0.0738 | 0.8 |
| 85 | 4.14 | 10.5 | 0.216 | 0.0757 | 0.4 |
| 86 | 4.16 | 10.5 | 0.220 | 0.0745 | 0.5 |
| 87 | 4.20 | 10.5 | 0.151 | 0.0770 | 0.2 |
| 88 | 4.21 | 10.5 | 0.191 | 0.0759 | 0.3 |
| 89 | 4.27 | 10.5 | 0.199 | 0.0795 | 0.4 |
| 90 | 4.28 | 10.5 | 0.198 | 0.0782 | 0.4 |
| 91 | 4.33 | 10.5 | 0.210 | 0.0834 | 0.4 |
| 92 | 4.34 | 10.5 | 0.217 | 0.0850 | 0.4 |
| 93 | 4.40 | 10.5 | 0.143 | 0.0782 | 0.2 |
| 94 | 4.43 | 10.5 | 0.155 | 0.0801 | 0.2 |
| 95 | 4.45 | 10.5 | 0.188 | 0.0862 | 0.3 |
| 96 | 4.52 | 10.5 | 0.149 | 0.0849 | 0.2 |
| 97 | 6.34 | 10.0 | 0.292 | 0.1190 | 0.5 |
| 98 | 6.35 | 10.0 | 0.293 | 0.1157 | 0.5 |
| 99 | 6.68 | 9.9 | 0.179 | 0.1529 | 0.1 |
| 100 | 6.69 | 9.9 | 0.174 | 0.1527 | 0.1 |
| 101 | 6.74 | 9.9 | 0.118 | 0.1208 | 0.1 |
| 102 | 6.75 | 9.9 | 0.124 | 0.1233 | 0.1 |
| 103 | 6.76 | 9.9 | 0.125 | 0.1250 | 0.1 |
| 104 | 6.76 | 9.9 | 0.125 | 0.1218 | 0.1 |
| 105 | 6.83 | 9.9 | 0.122 | 0.1197 | 0.1 |
| 106 | 6.85 | 9.9 | 0.119 | 0.1209 | 0.1 |
| 107 | 6.88 | 9.9 | 0.084 | 0.0938 | 0.0 |
| 108 | 6.91 | 9.9 | 0.107 | 0.1255 | 0.1 |
| 109 | 6.93 | 9.9 | 0.112 | 0.1164 | 0.1 |
| 110 | 6.99 | 9.8 | 0.042 | 0.0784 | 0.0 |
| 111 | 7.08 | 9.8 | 0.088 | 0.1073 | 0.1 |
| 112 | 7.09 | 9.8 | 0.090 | 0.1196 | 0.1 |
| 113 | 7.24 | 9.8 | 0.277 | 0.1002 | 1.1 |
| 114 | 7.27 | 9.8 | 0.179 | 0.0959 | 0.3 |
| 115 | 7.45 | 9.7 | 0.522 | 0.0832 | 3.0 |
| 116 | 7.51 | 9.7 | 0.620 | 0.0705 | 4.1 |
| 117 | 7.58 | 9.7 | 0.623 | 0.1120 | 2.6 |
| 118 | 7.59 | 9.7 | 0.626 | 0.1148 | 3.1 |
| 119 | 7.69 | 9.6 | 0.573 | 0.1276 | 2.5 |
| 120 | 7.70 | 9.6 | 0.565 | 0.1227 | 2.5 |

The heat capacity comes to 1.26 MJ/(m³ K), and the last column to 0.819 W/(m K). The mean mode moves at 0.48 km/s and has a width of 0.068 THz, against a mean spacing between branches of 8.12/120 = 0.068 THz. Weighted by the particle conductivity, the median speed is 1.56 km/s, the median lifetime 4.5 ps and the median mean free path 6.9 nm.

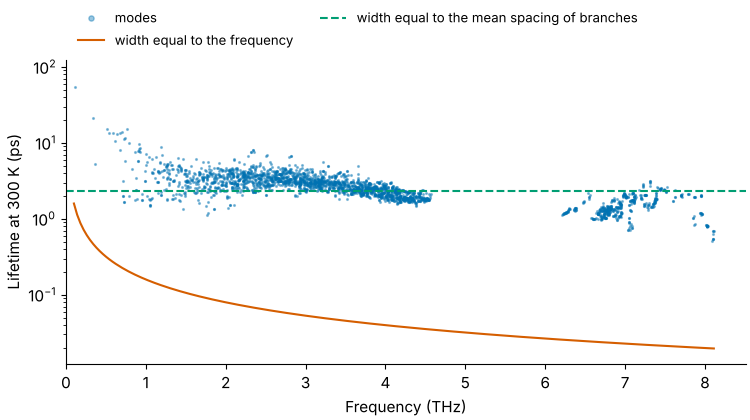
The lifetimes at 300 K of 2,500 modes of S11, picked at random from the mesh's distinct wave vectors. Modes below the dashed line overlap their neighbours, as do some above it where branches crowd. Below the solid line a mode would hardly oscillate, and none of those drawn lies there.

#### The conductivity

Conductivities are in W/(m K). x, y and z are the Cartesian axes in which the conventional cell's unit vectors are a = (1.000, 0.000, 0.004), b = (0.282, 0.959, 0.001), c = (0.030, 0.001, 1.000).

| T (K) | xx | yy | zz | yz | xz | xy | Mean as particles | Mean between branches | Mean in total | Width ÷ frequency, capped at 100%, mean by heat capacity |
| --- | --- | --- | --- | --- | --- | --- | --- | --- | --- | --- |
| 50 | 8.726 | 3.823 | 4.222 | −0.012 | 0.064 | 0.038 | 5.521 | 0.069 | 5.590 | 0.3% |
| 100 | 4.506 | 1.797 | 1.725 | 0.019 | 0.031 | 0.019 | 2.511 | 0.164 | 2.676 | 0.7% |
| 150 | 3.149 | 1.262 | 1.179 | 0.016 | 0.021 | 0.013 | 1.649 | 0.214 | 1.864 | 1.0% |
| 200 | 2.469 | 1.015 | 0.942 | 0.013 | 0.016 | 0.009 | 1.231 | 0.244 | 1.475 | 1.3% |
| 300 | 1.783 | 0.780 | 0.724 | 0.010 | 0.011 | 0.006 | 0.819 | 0.277 | 1.096 | 2.0% |
| 400 | 1.436 | 0.667 | 0.621 | 0.008 | 0.008 | 0.004 | 0.614 | 0.294 | 0.908 | 2.7% |
| 500 | 1.225 | 0.599 | 0.560 | 0.007 | 0.007 | 0.003 | 0.491 | 0.304 | 0.795 | 3.4% |
| 600 | 1.082 | 0.554 | 0.520 | 0.006 | 0.005 | 0.002 | 0.409 | 0.310 | 0.719 | 4.0% |
| 750 | 0.936 | 0.508 | 0.480 | 0.005 | 0.004 | 0.001 | 0.327 | 0.314 | 0.641 | 5.0% |
| 900 | 0.836 | 0.477 | 0.453 | 0.004 | 0.003 | 0.001 | 0.273 | 0.316 | 0.589 | 6.0% |

At 300 K the principal values are 0.722, 0.782 and 1.78, and the terms between branches give 25% of the mean. From 300 to 600 K the mean goes as T to the power −0.61, where particles with a classical heat capacity would give −1. The value at 50 K hangs on few modes, and is the least sure.

With the heat capacity C, the mean conductivity gives the diffusivity κ/C, which sets how fast a change of temperature spreads, and the effusivity √(κC), which sets how much heat a surface takes up.

| T (K) | κ (W/(m K)) | C (MJ/(m³ K)) | Diffusivity (mm²/s) | Effusivity (W √s/(m² K)) |
| --- | --- | --- | --- | --- |
| 100 | 2.68 | 0.984 | 2.72 | 1620 |
| 300 | 1.10 | 1.26 | 0.869 | 1180 |
| 600 | 0.719 | 1.30 | 0.554 | 970 |

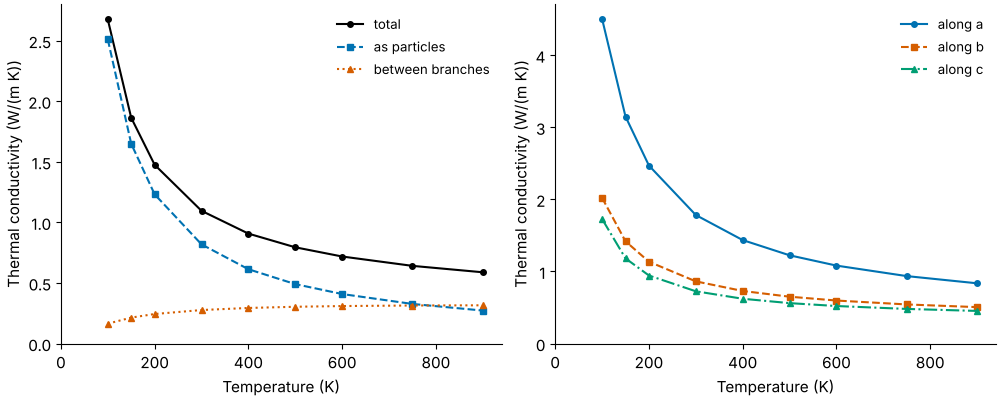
The lattice's thermal conductivity of S11, from the first run (on a mesh, with Lorentzian lines), as the mean over directions with its two parts (left), and in total along the conventional cell's axes (right).

#### Which phonons carry it

| Frequency (THz) | Particle conductivity at 300 K (mW/(m K)) |
| --- | --- |
| 0.00 to 0.41 | 123.0 |
| 0.41 to 0.81 | 78.6 |
| 0.81 to 1.22 | 139.7 |
| 1.22 to 1.62 | 112.4 |
| 1.62 to 2.03 | 82.3 |
| 2.03 to 2.43 | 79.2 |
| 2.43 to 2.84 | 56.9 |
| 2.84 to 3.24 | 60.4 |
| 3.24 to 3.65 | 37.5 |
| 3.65 to 4.06 | 22.4 |
| 4.06 to 4.46 | 4.9 |
| 4.46 to 4.87 | 0.3 |
| 4.87 to 5.27 | 0.0 |
| 5.27 to 5.68 | 0.0 |
| 5.68 to 6.08 | 0.0 |
| 6.08 to 6.49 | 1.0 |
| 6.49 to 6.90 | 0.9 |
| 6.90 to 7.30 | 2.2 |
| 7.30 to 7.71 | 12.2 |
| 7.71 to 8.11 | 4.9 |

| Mean free path up to (nm) | Share of the particle conductivity |
| --- | --- |
| 0.48 | 0.6% |
| 0.96 | 2.7% |
| 1.9 | 11.7% |
| 3.9 | 32.4% |
| 7.7 | 53.0% |
| 15 | 68.5% |
| 31 | 83.3% |
| 62 | 84.2% |
| 124 | 86.0% |
| 247 | 86.0% |
| 495 | 89.1% |

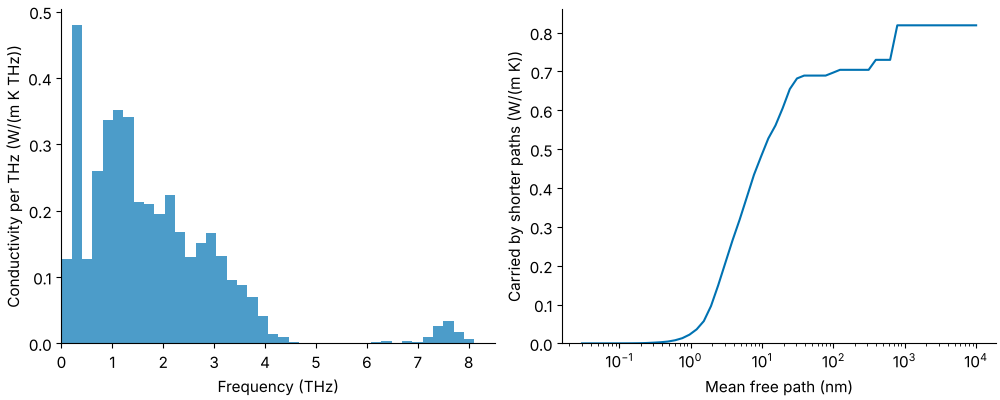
Which phonons of S11 carry the particle part of the conductivity at 300 K, by frequency (left) and accumulated over mean free path (right). Half of it comes from under 1.4 THz, and half from paths shorter than 6.9 nm.

Walls a distance L apart add a rate of about v/L to each mode. This is the mean conductivity with them, taking the terms between branches as unchanged, beside that of an isotopically pure crystal.

| T (K) | Large crystal | L = 10 nm | L = 30 nm | L = 100 nm | L = 1,000 nm | No isotopes |
| --- | --- | --- | --- | --- | --- | --- |
| 100 | 2.68 | 0.916 | 1.38 | 1.85 | 2.35 | 2.68 |
| 300 | 1.10 | 0.709 | 0.844 | 0.941 | 1.05 | 1.10 |
| 600 | 0.719 | 0.572 | 0.625 | 0.662 | 0.704 | 0.719 |

#### Convergence

At 300 K, as means over directions in W/(m K):

| Run | Wave vectors | Range of the constants (Å) | As particles | Between branches | Total |
| --- | --- | --- | --- | --- | --- |
| Main | 198 | 6.92 | 0.819 | 0.277 | 1.096 |
| Coarser mesh | 45 | 6.92 | 0.636 | 0.283 | 0.918 |
| Coarser mesh and shorter range | 45 | 5.68 | 0.667 | 0.280 | 0.947 |

The runs' differences give an error bar on the mean at 300 K. Where the finer mesh gives more, what a mesh misses is taken to go as its spacing.

| Source | Arithmetic | Change (W/(m K)) |
| --- | --- | --- |
| Mesh, carried on to an endless one | (1.096 − 0.918)/(∛(198/45) − 1) | 0.279 |
| Range of the constants | 0.947 − 0.918 | 0.029 |

The root of the sum of their squares is 0.281 W/(m K).

A finite mesh misses the longest sound waves, and relaxation times treat collisions that keep the crystal momentum as if they resisted the flow. Both tend to make the value too low, and leaving out four-phonon scattering and defects makes it too high.

### The polymorph's values

At 300 K the mean is 1.1 ± 0.3 W/(m K). That bar is the mean's alone, and covers the mesh and the range of the third-order constants, but those constants weren't tested against DFT for S11. It doesn't cover the harmonic supercell's size, four-phonon scattering, the shift of frequencies with temperature or defects, which may matter more.

At 300 K S11 conducts 1.78, 0.863 and 0.725 W/(m K) along its conventional axes a, b and c. Half of its particle part comes from mean free paths under 6.9 nm, and grains of 30 nm would bring the mean down to 0.844 W/(m K).

Along the cell's longest repeat S11 conducts 0.724 W/(m K) at 300 K on the main mesh, and 0.313 on the coarser one. The main mesh is fine along that line and coarse across it, which can overstate the sound waves that run that way. So that value and the anisotropy aren't converged. In S11 a coarser mesh changes the value at 300 K by −16%, so it isn't converged to better than that. This is the lattice's part alone. If it is a metal, as in the DFT that relaxed it, the electrons carry heat too and scatter the phonons, and both are left out. For these phonons DFT's structure of S11 was relaxed afresh in the learned potential, which changed it by −1.5% in volume and up to 0.44 Å in an atom's place. The phonons are those of the result, which can differ from the search's structure too. With the force constants interpolated between the supercell's own wave vectors, S11 has imaginary modes down to 0.55i THz, which are left out of any sum that meets them. At q = (0, 1/2, 0) in the conventional cell's reciprocal axes, interpolation gives 0.55i THz, and a supercell that holds that wave vector gives 0.55i THz. So the structure may distort when cold, and values that hang on the lowest modes are unsure. The values are for a perfect crystal, and assume that the phase survives at each temperature.

Across the most widely spaced lattice planes of S11, which are 53.8 Å apart, the static elastic constants give the slowest sound 0.90 km/s. At that speed it reaches the zone's edge at only 0.08 THz (the speed over twice the spacing), so the cut at 0.1 THz probably leaves out that whole branch along that direction. The conductivity that way may then be too low by more than its bar. Such soft modes can also change with the size of the displacements behind the force constants, which no bar covers.

## Inelastic neutron scattering of polymorph S11

The phonons here are calculated in the learned interatomic potential that was used for the structure search.

A neutron that creates a phonon loses that phonon's energy, so the scattering at each momentum transfer Q maps the spectrum. For one mode of angular frequency ω and eigenvector e, the strength is |Σ b·exp(−Q·U·Q/2)·(Q·e)/√m|²·(n + 1)·ħ/(2ω). Σ runs over the primitive cell's N atoms, b is the natural element's coherent scattering length in pymatgen's table, U the atom's mean square displacement, m its mass and n the mode's occupation. The dynamical matrix is taken at Q with the atoms' positions in its phases, so e already holds the phase factor through which the atoms interfere. S(Q, E) is the sum of the strengths in an energy bin, averaged over the directions of Q, and divided by N and by the bin's width. Modes under 0.1 THz are left out.

### Polymorph S11

The phonons are the learned potential's, from a supercell of 2240 atoms. In each of 40 shells of Q, 0.25 1/Å thick, 100 vectors were drawn at random. The table gives S(Q, E) in thousandths of fm² per meV and atom, averaged over ranges of Q in 1/Å. Empty rows are skipped. Below the optical modes the scattering comes from few of the vectors, and is the least sure. Warming fills the low modes, but its thermal factor also weakens every one-phonon line, so the warm spectrum can lie under the cold one at high energies.

| Energy (meV) | 20 K, Q 0 to 2 | 20 K, Q 2 to 4 | 20 K, Q 4 to 6 | 20 K, Q 6 to 8 | 20 K, Q 8 to 10 | 300 K, Q 2 to 10 |
| --- | --- | --- | --- | --- | --- | --- |
| 0.0 to 0.9 | 0.2 | 40.9 | 13.6 | 41.8 | 37.5 | 231.7 |
| 0.9 to 1.7 | 0.6 | 22.7 | 21.4 | 73.4 | 124.6 | 333.0 |
| 1.7 to 2.6 | 1.6 | 18.0 | 30.5 | 72.4 | 143.0 | 291.8 |
| 2.6 to 3.5 | 3.8 | 42.7 | 100.2 | 165.4 | 268.9 | 455.8 |
| 3.5 to 4.4 | 4.0 | 48.5 | 104.4 | 221.6 | 327.7 | 533.0 |
| 4.4 to 5.2 | 4.1 | 47.6 | 105.8 | 214.6 | 338.3 | 476.1 |
| 5.2 to 6.1 | 5.4 | 59.1 | 142.6 | 263.5 | 406.2 | 523.6 |
| 6.1 to 7.0 | 4.0 | 45.6 | 113.5 | 205.4 | 329.1 | 386.9 |
| 7.0 to 7.9 | 5.1 | 52.0 | 127.7 | 245.8 | 383.3 | 404.4 |
| 7.9 to 8.7 | 6.1 | 65.2 | 167.5 | 305.0 | 475.3 | 481.4 |
| 8.7 to 9.6 | 7.2 | 72.1 | 195.8 | 359.0 | 525.8 | 524.7 |
| 9.6 to 10.5 | 7.7 | 70.9 | 194.3 | 345.8 | 507.4 | 479.8 |
| 10.5 to 11.4 | 8.1 | 74.6 | 197.2 | 355.6 | 516.0 | 467.9 |
| 11.4 to 12.2 | 8.5 | 65.1 | 181.8 | 315.4 | 482.3 | 403.0 |
| 12.2 to 13.1 | 8.8 | 71.8 | 184.4 | 328.9 | 512.2 | 398.3 |
| 13.1 to 14.0 | 8.0 | 57.0 | 152.0 | 268.0 | 439.5 | 307.0 |
| 14.0 to 14.9 | 8.9 | 57.9 | 153.6 | 304.4 | 425.9 | 309.8 |
| 14.9 to 15.7 | 9.2 | 57.2 | 154.3 | 291.1 | 442.4 | 298.1 |
| 15.7 to 16.6 | 8.5 | 51.0 | 136.3 | 252.8 | 398.6 | 256.1 |
| 16.6 to 17.5 | 9.8 | 53.8 | 142.5 | 267.9 | 430.2 | 269.5 |
| 17.5 to 18.3 | 7.7 | 42.3 | 111.0 | 214.3 | 319.8 | 203.4 |
| 18.3 to 19.2 | 3.0 | 15.4 | 38.8 | 69.3 | 116.2 | 69.0 |
| 25.3 to 26.2 | 0.8 | 3.9 | 10.4 | 18.1 | 25.7 | 10.8 |
| 26.2 to 27.1 | 0.4 | 2.9 | 6.3 | 12.4 | 15.0 | 6.6 |
| 27.1 to 28.0 | 2.6 | 13.2 | 32.0 | 54.7 | 86.3 | 39.6 |
| 28.0 to 28.8 | 4.6 | 22.3 | 59.4 | 104.6 | 151.3 | 71.5 |
| 28.8 to 29.7 | 2.4 | 10.8 | 25.9 | 51.7 | 74.0 | 33.5 |
| 29.7 to 30.6 | 1.8 | 9.6 | 23.2 | 41.9 | 61.6 | 27.7 |
| 30.6 to 31.4 | 0.6 | 3.4 | 9.5 | 15.6 | 23.9 | 10.8 |
| 31.4 to 32.3 | 0.6 | 2.3 | 6.5 | 11.2 | 20.4 | 8.1 |
| 32.3 to 33.2 | 0.8 | 2.9 | 9.2 | 14.3 | 20.3 | 9.7 |
| 33.2 to 34.1 | 0.3 | 1.4 | 4.3 | 6.9 | 9.6 | 4.5 |

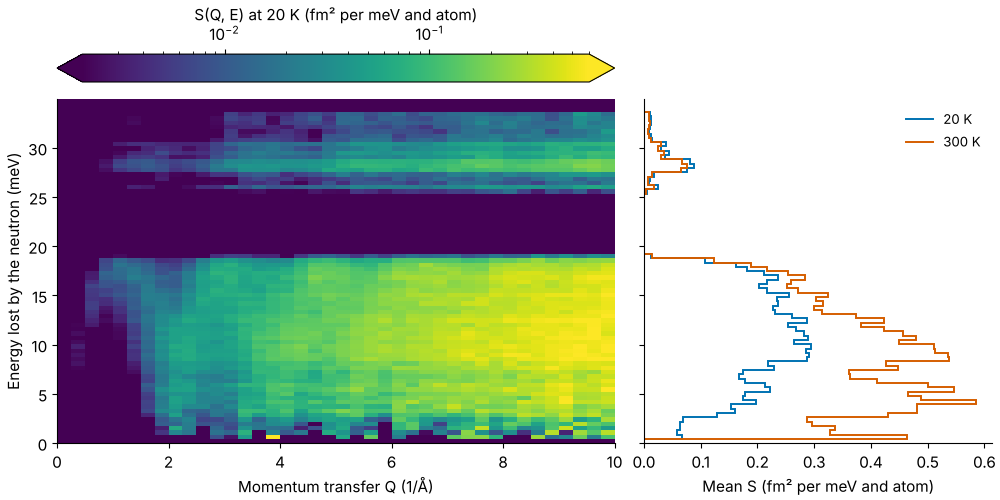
The coherent one-phonon scattering by a powder of S11 at 20 K (left, on a logarithmic scale), and its mean over Q from 2 to 10 1/Å at two temperatures (right). The speckle comes from sampling 100 vectors in each shell of Q.

These are the peaks of the mean spectrum at 20 K. A peak is a bin, 0.44 meV wide, that stands over three combined standard errors above the dip between it and any higher one. The search starts after the first bin that lies wholly above 0.1 THz, and at most the ten highest are listed.

| Energy (meV) | THz | S (fm² per meV and atom) | Standard error of S over ten batches of directions |
| --- | --- | --- | --- |
| 5.5 | 1.32 | 0.2218 | ±0.0096 |
| 9.8 | 2.38 | 0.2940 | ±0.0062 |
| 10.7 | 2.59 | 0.2890 | ±0.0034 |
| 12.4 | 3.01 | 0.2876 | ±0.0026 |
| 15.1 | 3.64 | 0.2560 | ±0.0021 |
| 16.8 | 4.07 | 0.2358 | ±0.0049 |
| 26.0 | 6.28 | 0.0245 | ±0.0009 |
| 28.2 | 6.81 | 0.0884 | ±0.0015 |
| 29.5 | 7.13 | 0.0434 | ±0.0013 |
| 30.4 | 7.34 | 0.0382 | ±0.0009 |

### Limits

The bars cover the sampling alone. Incoherent scattering, absorption, scattering by several phonons and the modes' widths are left out, as is which Q and E an instrument can reach. For these phonons DFT's structure of S11 was relaxed afresh in the learned potential, which changed it by −1.5% in volume and up to 0.44 Å in an atom's place. The phonons are those of the result, which can differ from the search's structure too. With the force constants interpolated between the supercell's own wave vectors, S11 has imaginary modes down to 0.55i THz, which are left out of any sum that meets them. At q = (0, 1/2, 0) in the conventional cell's reciprocal axes, interpolation gives 0.55i THz, and a supercell that holds that wave vector gives 0.55i THz. So the structure may distort when cold, and values that hang on the lowest modes are unsure.

## Powder patterns and thermal motion of polymorph S11

DFT here is VASP in r²SCAN+rVV10.

The phonons here are calculated in the learned interatomic potential that was used for the structure search.

A powder pattern is how a laboratory would recognise the phase. The lines' places follow from the cell by Bragg's law, λ = 2d sin θ, and their strengths from the structure factor F = Σ f·exp(−2π² g·U·g)·exp(2πi g·r), summed over the atoms. Here g is the reciprocal vector of length 1/d, r an atom's place, U its tensor of mean square displacements, and f its scattering strength. For X-rays f starts at the atomic number and falls with sin θ/λ, and for neutrons it's a fixed length, which doesn't grow with the atomic number. Both come from standard tables for neutral, natural atoms. The wavelength is set to λ = 1.5406 Å (copper Kα₁) throughout.

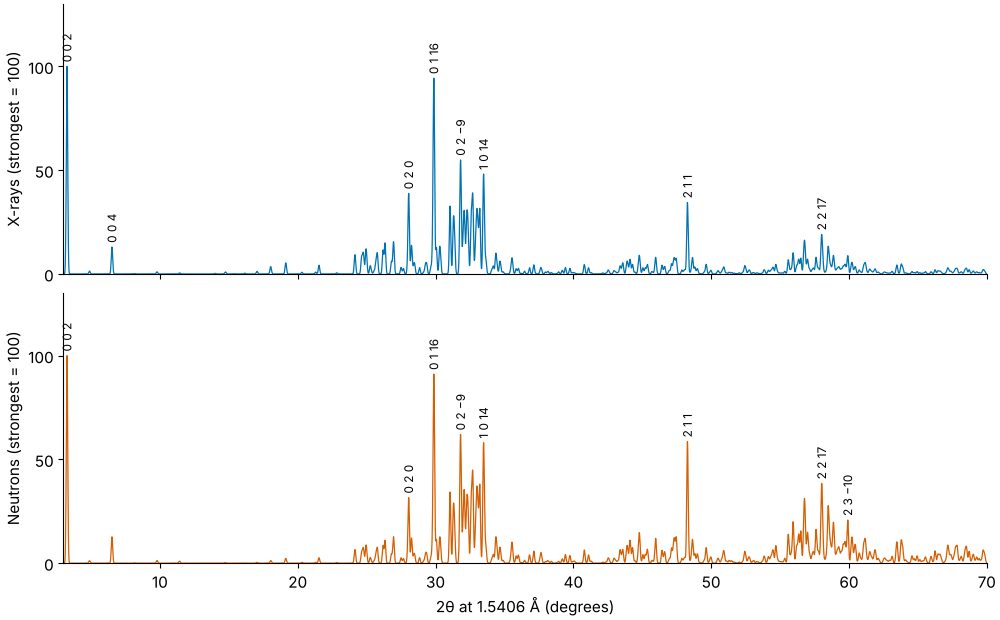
The calculated powder pattern of S11, for X-rays (top) and neutrons (bottom). Lines are given a full width of 0.12°, and some strong peaks are labelled, in the conventional cell of S11, by the reflection that adds the most at their top.

### Polymorph S11

DFT's static cell, in P1, has a = 3.750, b = 6.612 and c = 54.024 Å, with α = 89.6°, β = 88.5° and γ = 73.6°. The thermal strain comes from the learned potential's phonons in twelve strained cells. To first order it is the elastic compliance times Σ E·γ/V, where E is a mode's energy with its zero-point part, γ its Grüneisen tensor and V the volume. At 300 K that gives 0.49%, 0.24% and 0.32% along a, b and c. The cell then has a = 3.768, b = 6.628 and c = 54.195 Å, with α = 89.7°, β = 88.5° and γ = 73.6°, which is 1.0% larger in volume. The fractional coordinates are left as DFT's.

#### Thermal motion

An atom of mass m has U = Σ E·e·e*/(m·ω²), averaged over the mesh's wave vectors and summed over the branches, where E is a mode's energy with its zero-point part and e the atom's part of its eigenvector. These come from the learned potential's harmonic phonons, on a mesh of 22×12×2. A finite mesh misses a little of the longest waves' motion. At 300 K the distinct sites have the following, in Å², with B = 8π²U for the mean.

| Element and Wyckoff letter | x | y | z | Least U | Middle | Greatest | Mean U | B |
| --- | --- | --- | --- | --- | --- | --- | --- | --- |
| Al a | 0.7545 | 0.8937 | 0.4982 | 0.0121 | 0.0146 | 0.0158 | 0.0142 | 1.12 |
| Al a | 0.8142 | 0.4060 | 0.0775 | 0.0117 | 0.0152 | 0.0157 | 0.0142 | 1.12 |
| Al a | 0.5658 | 0.8441 | 0.1531 | 0.0109 | 0.0127 | 0.0310 | 0.0182 | 1.44 |
| Al a | 0.7517 | 0.4120 | 0.2296 | 0.0118 | 0.0141 | 0.0152 | 0.0137 | 1.08 |
| Al a | 0.3620 | 0.3991 | 0.9612 | 0.0120 | 0.0149 | 0.0151 | 0.0140 | 1.10 |
| Al a | 0.2044 | 0.9085 | 0.6154 | 0.0116 | 0.0151 | 0.0157 | 0.0141 | 1.12 |
| Al a | 0.9577 | 0.3461 | 0.6908 | 0.0109 | 0.0126 | 0.0307 | 0.0181 | 1.43 |
| Al a | 0.1440 | 0.9150 | 0.7669 | 0.0118 | 0.0140 | 0.0149 | 0.0136 | 1.07 |
| Sr a | 0.8690 | 0.1815 | 0.3430 | 0.0226 | 0.0358 | 0.0438 | 0.0341 | 2.69 |
| Sr a | 0.9692 | 0.6710 | 0.3845 | 0.0241 | 0.0253 | 0.0354 | 0.0282 | 2.23 |
| Sr a | 0.5739 | 0.6956 | 0.3083 | 0.0174 | 0.0178 | 0.0289 | 0.0213 | 1.68 |
| Sr a | 0.6285 | 0.1843 | 0.4203 | 0.0191 | 0.0193 | 0.0242 | 0.0209 | 1.65 |
| Sr a | 0.2450 | 0.6835 | 0.8804 | 0.0156 | 0.0182 | 0.0232 | 0.0190 | 1.50 |
| Sr a | 0.9677 | 0.2000 | 0.8472 | 0.0169 | 0.0192 | 0.0240 | 0.0200 | 1.58 |
| Y a | 0.4231 | 0.2189 | 0.0361 | 0.0097 | 0.0108 | 0.0132 | 0.0112 | 0.89 |
| Y a | 0.1487 | 0.7548 | 0.0554 | 0.0103 | 0.0111 | 0.0133 | 0.0115 | 0.91 |
| Y a | 0.4820 | 0.0541 | 0.0991 | 0.0100 | 0.0109 | 0.0115 | 0.0108 | 0.85 |
| Y a | 0.2041 | 0.5944 | 0.1180 | 0.0104 | 0.0106 | 0.0136 | 0.0115 | 0.91 |
| Y a | 0.8756 | 0.2236 | 0.1538 | 0.0103 | 0.0124 | 0.0163 | 0.0130 | 1.02 |
| Y a | 0.1733 | 0.6012 | 0.1888 | 0.0099 | 0.0109 | 0.0131 | 0.0113 | 0.89 |
| Y a | 0.0644 | 0.7689 | 0.2498 | 0.0112 | 0.0114 | 0.0117 | 0.0114 | 0.90 |
| Y a | 0.4345 | 0.0616 | 0.2087 | 0.0102 | 0.0114 | 0.0117 | 0.0111 | 0.88 |
| Y a | 0.3592 | 0.7212 | 0.4569 | 0.0117 | 0.0121 | 0.0129 | 0.0122 | 0.97 |
| Y a | 0.3261 | 0.2367 | 0.2711 | 0.0113 | 0.0125 | 0.0126 | 0.0121 | 0.96 |
| Y a | 0.0779 | 0.2575 | 0.4792 | 0.0111 | 0.0113 | 0.0117 | 0.0113 | 0.90 |
| Y a | 0.7542 | 0.5847 | 0.0021 | 0.0097 | 0.0109 | 0.0133 | 0.0113 | 0.89 |
| Y a | 0.0310 | 0.0445 | 0.9818 | 0.0104 | 0.0112 | 0.0149 | 0.0122 | 0.96 |
| Y a | 0.8131 | 0.7206 | 0.5741 | 0.0096 | 0.0108 | 0.0131 | 0.0112 | 0.88 |
| Y a | 0.5394 | 0.2559 | 0.5929 | 0.0103 | 0.0111 | 0.0132 | 0.0115 | 0.91 |
| Y a | 0.8725 | 0.5564 | 0.6368 | 0.0100 | 0.0109 | 0.0115 | 0.0108 | 0.85 |
| Y a | 0.5952 | 0.0969 | 0.6557 | 0.0104 | 0.0105 | 0.0136 | 0.0115 | 0.91 |
| Y a | 0.2674 | 0.7261 | 0.6915 | 0.0102 | 0.0124 | 0.0161 | 0.0129 | 1.02 |
| Y a | 0.5651 | 0.1040 | 0.7266 | 0.0099 | 0.0108 | 0.0130 | 0.0112 | 0.89 |
| Y a | 0.4581 | 0.2699 | 0.7880 | 0.0109 | 0.0113 | 0.0115 | 0.0112 | 0.89 |
| Y a | 0.8284 | 0.5617 | 0.7466 | 0.0101 | 0.0113 | 0.0117 | 0.0110 | 0.87 |
| Y a | 0.9651 | 0.2276 | 0.9204 | 0.0115 | 0.0121 | 0.0131 | 0.0122 | 0.96 |
| Y a | 0.7174 | 0.7396 | 0.8085 | 0.0110 | 0.0121 | 0.0123 | 0.0118 | 0.93 |
| Y a | 0.6903 | 0.7563 | 0.9405 | 0.0111 | 0.0114 | 0.0115 | 0.0113 | 0.89 |
| Y a | 0.1456 | 0.0825 | 0.5397 | 0.0097 | 0.0110 | 0.0132 | 0.0113 | 0.89 |
| Y a | 0.4196 | 0.5466 | 0.5199 | 0.0103 | 0.0112 | 0.0152 | 0.0122 | 0.96 |

| T (K) | Mean U of Al | Mean U of Sr | Mean U of Y |
| --- | --- | --- | --- |
| 0 | 0.0036 | 0.0029 | 0.0020 |
| 100 | 0.0061 | 0.0084 | 0.0042 |
| 200 | 0.0104 | 0.0161 | 0.0078 |
| 300 | 0.0150 | 0.0239 | 0.0116 |
| 400 | 0.0197 | 0.0318 | 0.0154 |
| 600 | 0.0293 | 0.0476 | 0.0229 |
| 900 | 0.0437 | 0.0714 | 0.0344 |

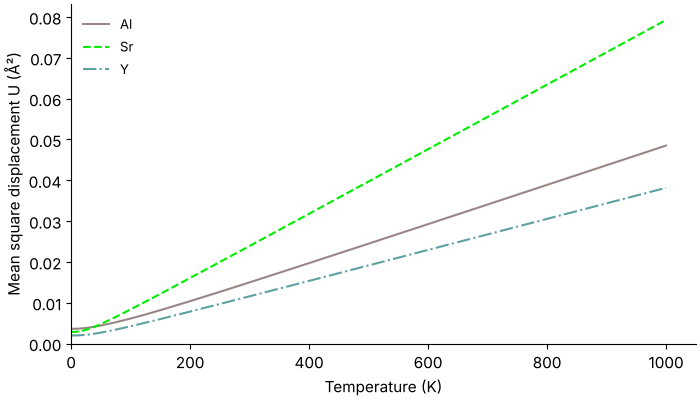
The harmonic mean square displacement along one direction in S11, averaged over directions and over each element's atoms. What remains at 0 K is zero-point motion.

#### The strongest X-ray line, worked through

For 0 0 2, d = 27.0878 Å, so 2θ = 3.26° and sin θ/λ = 0.0185 per Å. Each element's sum is over its atoms in the calculated cell of 40, and holds their phases and thermal factors.

| Element | f (electrons) | Sum, real part | Imaginary part |
| --- | --- | --- | --- |
| Al | 12.91 | −0.461 | 2.985 |
| Sr | 37.81 | −0.751 | −5.358 |
| Y | 38.81 | 1.221 | 6.630 |

Adding f times each sum gives |F| = 94.2 electrons. The line's strength is |F|² times the number of equivalent reflections, 2, times the Lorentz and polarisation factor (1 + cos²2θ)/(sin²θ·cos θ) = 2470.2. Neutrons have the same form without the factor 1 + cos²2θ.

#### Lines

From 2θ = 3.1° to 70°, 372 distinct reflections reach 1% of the strongest for X-rays or for neutrons. These are the 150 strongest. Reflections that overlap are listed apart.

| h k l | d (Å) | 2θ (°) | Equivalents | X-ray F (electrons) | X-ray strength (strongest = 100) | Neutron F (fm) | Neutron strength (strongest = 100) |
| --- | --- | --- | --- | --- | --- | --- | --- |
| 0 0 2 | 27.0878 | 3.26 | 2 | 94.2 | 100.0 | 24.2 | 100.0 |
| 0 0 4 | 13.5439 | 6.52 | 2 | 68.0 | 13.0 | 17.2 | 12.7 |
| 0 1 −12 | 3.6833 | 24.14 | 2 | 190.0 | 7.1 | 39.5 | 5.0 |
| 0 0 15 | 3.6117 | 24.63 | 2 | 170.4 | 5.4 | 33.4 | 3.5 |
| 1 0 −1 | 3.5982 | 24.72 | 2 | 146.2 | 4.0 | 30.2 | 2.8 |
| 1 1 2 | 3.5904 | 24.78 | 2 | 185.2 | 6.4 | 38.6 | 4.6 |
| 1 0 −2 | 3.5686 | 24.93 | 2 | 141.9 | 3.7 | 29.7 | 2.7 |
| 1 1 −2 | 3.5669 | 24.94 | 2 | 148.5 | 4.0 | 31.1 | 2.9 |
| 1 0 3 | 3.5600 | 24.99 | 2 | 182.8 | 6.1 | 38.1 | 4.4 |
| 1 0 −4 | 3.4681 | 25.67 | 2 | 142.5 | 3.5 | 30.7 | 2.7 |
| 1 0 5 | 3.4539 | 25.77 | 2 | 218.2 | 8.1 | 46.0 | 6.0 |
| 1 0 −5 | 3.4006 | 26.18 | 2 | 169.0 | 4.7 | 35.2 | 3.4 |
| 1 1 −5 | 3.3997 | 26.19 | 2 | 199.4 | 6.6 | 42.2 | 4.9 |
| 1 1 6 | 3.3815 | 26.33 | 2 | 291.1 | 13.8 | 61.0 | 10.2 |
| 1 0 −6 | 3.3244 | 26.80 | 2 | 176.4 | 4.9 | 37.1 | 3.6 |
| 0 1 −14 | 3.3075 | 26.93 | 2 | 233.0 | 8.4 | 52.6 | 7.2 |
| 0 1 14 | 3.3032 | 26.97 | 2 | 217.4 | 7.3 | 46.8 | 5.7 |
| 0 2 0 | 3.1782 | 28.05 | 2 | 514.5 | 37.7 | 112.3 | 30.5 |
| 0 2 −2 | 3.1571 | 28.24 | 2 | 195.8 | 5.4 | 44.1 | 4.6 |
| 0 2 2 | 3.1560 | 28.25 | 2 | 187.8 | 5.0 | 43.3 | 4.5 |
| 1 1 10 | 3.0396 | 29.36 | 2 | 174.3 | 3.9 | 40.6 | 3.7 |
| 0 2 −6 | 2.9993 | 29.76 | 2 | 180.3 | 4.1 | 42.9 | 4.0 |
| 0 1 −16 | 2.9903 | 29.86 | 2 | 592.1 | 43.7 | 138.7 | 41.4 |
| 0 1 16 | 2.9866 | 29.89 | 2 | 672.2 | 56.2 | 160.2 | 55.1 |
| 1 0 −10 | 2.9702 | 30.06 | 2 | 316.0 | 12.3 | 71.9 | 11.0 |
| 1 1 11 | 2.9471 | 30.30 | 2 | 267.3 | 8.6 | 61.2 | 7.8 |
| 0 2 −7 | 2.9415 | 30.36 | 2 | 183.1 | 4.0 | 46.0 | 4.4 |
| 0 2 −8 | 2.8788 | 31.04 | 2 | 257.4 | 7.6 | 65.2 | 8.5 |
| 1 1 −11 | 2.8776 | 31.05 | 2 | 426.1 | 20.8 | 103.5 | 21.4 |
| 0 2 8 | 2.8755 | 31.08 | 2 | 209.4 | 5.0 | 50.9 | 5.2 |
| 1 0 12 | 2.8569 | 31.28 | 2 | 391.8 | 17.3 | 96.7 | 18.4 |
| 1 1 12 | 2.8547 | 31.31 | 2 | 173.9 | 3.4 | 42.6 | 3.6 |
| 0 0 19 | 2.8513 | 31.35 | 2 | 205.7 | 4.8 | 47.1 | 4.4 |
| 0 1 −17 | 2.8505 | 31.36 | 2 | 225.0 | 5.7 | 53.8 | 5.7 |
| 0 1 17 | 2.8471 | 31.39 | 2 | 261.5 | 7.7 | 64.6 | 8.2 |
| 0 2 −9 | 2.8122 | 31.79 | 2 | 496.6 | 26.9 | 125.8 | 30.3 |
| 0 2 9 | 2.8088 | 31.83 | 2 | 426.8 | 19.8 | 104.6 | 20.9 |
| 1 −1 2 | 2.8076 | 31.85 | 2 | 230.5 | 5.8 | 62.5 | 7.4 |
| 1 2 −1 | 2.8072 | 31.85 | 2 | 194.5 | 4.1 | 53.1 | 5.4 |
| −1 1 2 | 2.7956 | 31.99 | 2 | 308.2 | 10.2 | 78.0 | 11.5 |
| 1 2 −2 | 2.7932 | 32.02 | 2 | 169.6 | 3.1 | 43.3 | 3.5 |
| 1 2 3 | 2.7882 | 32.08 | 2 | 392.9 | 16.5 | 99.4 | 18.6 |
| 1 0 −12 | 2.7856 | 32.11 | 2 | 330.5 | 11.7 | 86.8 | 14.2 |
| −1 1 3 | 2.7743 | 32.24 | 2 | 346.9 | 12.7 | 86.7 | 14.0 |
| 1 2 −3 | 2.7722 | 32.27 | 2 | 238.3 | 6.0 | 57.8 | 6.2 |
| 1 −1 4 | 2.7693 | 32.30 | 2 | 331.9 | 11.6 | 79.6 | 11.8 |
| 1 0 13 | 2.7653 | 32.35 | 2 | 232.3 | 5.7 | 58.8 | 6.4 |
| 1 1 13 | 2.7632 | 32.37 | 2 | 307.2 | 9.9 | 81.6 | 12.3 |
| −1 1 4 | 2.7463 | 32.58 | 2 | 372.1 | 14.3 | 95.6 | 16.7 |
| 1 2 −4 | 2.7446 | 32.60 | 2 | 282.6 | 8.2 | 69.2 | 8.7 |
| 0 2 −10 | 2.7431 | 32.62 | 2 | 195.7 | 4.0 | 49.9 | 4.5 |
| 1 2 5 | 2.7359 | 32.71 | 2 | 567.7 | 33.0 | 145.3 | 38.3 |
| 0 1 −18 | 2.7218 | 32.88 | 2 | 211.3 | 4.5 | 53.2 | 5.1 |
| 0 1 18 | 2.7187 | 32.92 | 2 | 315.8 | 10.1 | 83.9 | 12.6 |
| −1 1 5 | 2.7124 | 33.00 | 2 | 430.6 | 18.6 | 111.0 | 22.0 |
| 1 2 −5 | 2.7110 | 33.02 | 2 | 237.4 | 5.7 | 61.2 | 6.7 |
| 1 −1 6 | 2.7050 | 33.09 | 2 | 372.5 | 13.9 | 96.5 | 16.5 |
| 1 1 −13 | 2.6955 | 33.21 | 2 | 532.2 | 28.1 | 138.4 | 33.8 |
| 1 0 14 | 2.6754 | 33.47 | 2 | 543.2 | 28.8 | 141.1 | 34.6 |
| −1 1 6 | 2.6731 | 33.50 | 2 | 188.3 | 3.5 | 48.1 | 4.0 |
| 0 2 −11 | 2.6723 | 33.51 | 2 | 317.1 | 9.8 | 82.3 | 11.8 |
| 1 2 −6 | 2.6720 | 33.51 | 2 | 282.2 | 7.7 | 74.0 | 9.5 |
| 0 2 11 | 2.6687 | 33.55 | 2 | 202.5 | 4.0 | 53.9 | 5.0 |
| 1 2 7 | 2.6605 | 33.66 | 2 | 241.2 | 5.6 | 61.8 | 6.6 |
| 1 −1 8 | 2.6202 | 34.19 | 2 | 199.1 | 3.7 | 49.5 | 4.1 |
| 1 1 −14 | 2.6074 | 34.37 | 2 | 208.9 | 4.0 | 54.2 | 4.9 |
| 1 0 −14 | 2.6072 | 34.37 | 2 | 226.7 | 4.7 | 60.4 | 6.0 |
| 0 1 19 | 2.6001 | 34.47 | 2 | 178.3 | 2.9 | 49.2 | 4.0 |
| 1 1 15 | 2.5859 | 34.66 | 2 | 224.5 | 4.6 | 60.2 | 5.9 |
| 0 2 13 | 2.5253 | 35.52 | 2 | 206.5 | 3.7 | 55.5 | 4.8 |
| 1 1 −15 | 2.5220 | 35.57 | 2 | 201.5 | 3.5 | 54.3 | 4.6 |
| 1 1 17 | 2.4194 | 37.13 | 2 | 231.6 | 4.2 | 62.3 | 5.6 |
| 0 2 −15 | 2.3877 | 37.64 | 2 | 169.5 | 2.2 | 50.3 | 3.5 |
| 1 1 −18 | 2.2838 | 39.42 | 2 | 198.5 | 2.7 | 52.5 | 3.6 |
| 0 0 26 | 2.0837 | 43.39 | 2 | 248.9 | 3.4 | 72.3 | 5.7 |
| 1 0 −21 | 2.0741 | 43.60 | 2 | 244.5 | 3.2 | 59.9 | 3.9 |
| 0 1 −25 | 2.0520 | 44.10 | 2 | 302.7 | 4.9 | 84.4 | 7.5 |
| 0 1 25 | 2.0502 | 44.14 | 2 | 225.2 | 2.7 | 64.1 | 4.3 |
| 0 3 7 | 2.0428 | 44.31 | 2 | 215.4 | 2.4 | 63.0 | 4.2 |
| 0 3 −8 | 2.0230 | 44.76 | 2 | 221.8 | 2.5 | 65.7 | 4.4 |
| 0 3 8 | 2.0213 | 44.80 | 2 | 304.0 | 4.7 | 88.3 | 8.0 |
| 1 1 −22 | 2.0110 | 45.04 | 2 | 228.0 | 2.6 | 60.0 | 3.7 |
| −1 2 8 | 2.0040 | 45.21 | 2 | 220.9 | 2.4 | 58.0 | 3.4 |
| 0 3 10 | 1.9723 | 45.98 | 2 | 317.6 | 4.9 | 87.9 | 7.6 |
| −1 2 10 | 1.9543 | 46.43 | 2 | 292.8 | 4.0 | 78.6 | 6.0 |
| 1 3 11 | 1.9462 | 46.63 | 2 | 238.1 | 2.6 | 63.7 | 3.9 |
| 1 3 −11 | 1.9272 | 47.12 | 2 | 321.8 | 4.7 | 86.3 | 7.0 |
| 1 −2 12 | 1.9223 | 47.25 | 2 | 278.6 | 3.5 | 74.2 | 5.2 |
| 0 3 −12 | 1.9192 | 47.33 | 2 | 306.7 | 4.2 | 86.7 | 7.0 |
| 0 1 −27 | 1.9142 | 47.46 | 2 | 360.1 | 5.8 | 103.2 | 9.9 |
| 1 2 −21 | 1.8839 | 48.27 | 2 | 230.1 | 2.3 | 63.0 | 3.6 |
| 2 1 1 | 1.8838 | 48.27 | 2 | 721.7 | 22.5 | 205.6 | 38.2 |
| 2 1 0 | 1.8832 | 48.29 | 2 | 417.1 | 7.5 | 120.4 | 13.1 |
| 2 1 2 | 1.8822 | 48.32 | 2 | 235.2 | 2.4 | 67.5 | 4.1 |
| 1 2 22 | 1.8706 | 48.63 | 2 | 316.5 | 4.3 | 85.1 | 6.5 |
| 1 3 −13 | 1.8696 | 48.66 | 2 | 277.1 | 3.3 | 69.6 | 4.3 |
| 1 −2 14 | 1.8641 | 48.82 | 2 | 276.3 | 3.2 | 69.4 | 4.3 |
| 0 3 14 | 1.8573 | 49.01 | 2 | 231.4 | 2.2 | 67.4 | 4.0 |
| −1 1 22 | 1.8351 | 49.64 | 2 | 328.2 | 4.4 | 90.1 | 7.0 |
| −1 2 19 | 1.6824 | 54.50 | 2 | 226.1 | 1.7 | 67.7 | 3.4 |
| 1 −2 20 | 1.6770 | 54.69 | 2 | 277.2 | 2.5 | 82.0 | 5.0 |
| 1 3 −20 | 1.6519 | 55.59 | 2 | 413.0 | 5.3 | 123.5 | 10.9 |
| 1 −2 21 | 1.6456 | 55.82 | 2 | 254.4 | 2.0 | 76.3 | 4.2 |
| 1 3 21 | 1.6426 | 55.93 | 2 | 338.3 | 3.5 | 102.6 | 7.5 |
| 1 0 −29 | 1.6421 | 55.95 | 2 | 294.4 | 2.7 | 86.5 | 5.3 |
| 1 1 30 | 1.6315 | 56.35 | 2 | 404.7 | 5.0 | 118.5 | 9.9 |
| 1 −3 4 | 1.6273 | 56.51 | 2 | 382.6 | 4.4 | 114.0 | 9.1 |
| 1 4 −3 | 1.6270 | 56.52 | 2 | 246.4 | 1.8 | 73.5 | 3.8 |
| 1 4 −4 | 1.6214 | 56.73 | 2 | 347.7 | 3.6 | 104.3 | 7.6 |
| 2 −1 1 | 1.6214 | 56.73 | 2 | 304.7 | 2.8 | 82.4 | 4.7 |
| −1 2 21 | 1.6198 | 56.79 | 2 | 348.5 | 3.6 | 105.4 | 7.7 |
| 2 3 1 | 1.6197 | 56.79 | 2 | 302.0 | 2.7 | 81.8 | 4.6 |
| 1 4 5 | 1.6193 | 56.81 | 2 | 281.6 | 2.4 | 82.0 | 4.7 |
| 1 −2 22 | 1.6145 | 57.00 | 2 | 281.2 | 2.3 | 85.1 | 5.0 |
| 1 −3 6 | 1.6140 | 57.01 | 2 | 233.7 | 1.6 | 73.0 | 3.7 |
| 2 0 −15 | 1.5990 | 57.60 | 2 | 278.1 | 2.2 | 82.3 | 4.6 |
| 1 0 −30 | 1.5988 | 57.61 | 2 | 275.0 | 2.2 | 81.2 | 4.5 |
| 1 0 31 | 1.5894 | 57.98 | 2 | 273.6 | 2.1 | 77.9 | 4.1 |
| 2 0 17 | 1.5891 | 57.99 | 2 | 494.7 | 7.0 | 143.3 | 13.8 |
| 2 2 17 | 1.5878 | 58.04 | 2 | 558.1 | 8.8 | 165.0 | 18.3 |
| 0 4 −2 | 1.5865 | 58.09 | 2 | 252.6 | 1.8 | 73.5 | 3.6 |
| 2 0 −16 | 1.5768 | 58.49 | 2 | 470.0 | 6.2 | 140.5 | 13.1 |
| 2 2 −16 | 1.5766 | 58.50 | 2 | 418.7 | 4.9 | 121.9 | 9.8 |
| 2 −1 9 | 1.5746 | 58.58 | 2 | 354.6 | 3.5 | 109.9 | 8.0 |
| 2 3 9 | 1.5725 | 58.66 | 2 | 263.3 | 1.9 | 79.1 | 4.1 |
| −2 1 8 | 1.5680 | 58.85 | 2 | 364.9 | 3.7 | 109.2 | 7.8 |
| 2 3 −8 | 1.5672 | 58.88 | 2 | 407.1 | 4.6 | 126.9 | 10.6 |
| −1 2 23 | 1.5586 | 59.24 | 2 | 235.8 | 1.5 | 75.3 | 3.7 |
| 2 −1 11 | 1.5506 | 59.57 | 2 | 281.0 | 2.1 | 88.3 | 5.0 |
| 2 3 11 | 1.5486 | 59.66 | 2 | 242.1 | 1.6 | 73.2 | 3.4 |
| −1 3 11 | 1.5471 | 59.72 | 2 | 251.3 | 1.7 | 74.4 | 3.6 |
| 1 2 −29 | 1.5430 | 59.90 | 2 | 254.5 | 1.7 | 77.1 | 3.8 |
| 2 2 19 | 1.5427 | 59.91 | 2 | 260.1 | 1.8 | 85.9 | 4.7 |
| 2 3 −10 | 1.5422 | 59.93 | 2 | 299.3 | 2.4 | 93.5 | 5.6 |
| 0 4 −9 | 1.5370 | 60.15 | 2 | 253.3 | 1.7 | 74.3 | 3.5 |
| 0 4 9 | 1.5359 | 60.20 | 2 | 272.9 | 1.9 | 83.4 | 4.4 |
| 1 −1 30 | 1.5349 | 60.25 | 2 | 340.7 | 3.0 | 102.7 | 6.7 |
| 1 3 −24 | 1.5296 | 60.47 | 2 | 303.6 | 2.4 | 97.4 | 6.0 |
| 1 −2 25 | 1.5235 | 60.74 | 2 | 248.5 | 1.6 | 80.3 | 4.0 |
| 0 3 −25 | 1.5161 | 61.07 | 2 | 326.1 | 2.7 | 97.8 | 5.9 |
| 0 3 25 | 1.5139 | 61.17 | 2 | 387.3 | 3.8 | 113.9 | 8.0 |
| 0 1 −36 | 1.4649 | 63.45 | 2 | 272.2 | 1.7 | 83.2 | 4.1 |
| 0 1 36 | 1.4639 | 63.50 | 2 | 312.9 | 2.3 | 94.6 | 5.2 |
| 0 3 −27 | 1.4580 | 63.79 | 2 | 379.1 | 3.3 | 112.9 | 7.4 |
| 0 3 27 | 1.4558 | 63.89 | 2 | 342.2 | 2.7 | 103.4 | 6.2 |
| 2 4 8 | 1.3826 | 67.71 | 2 | 250.5 | 1.3 | 87.0 | 4.0 |
| −2 2 7 | 1.3805 | 67.83 | 2 | 298.0 | 1.8 | 102.1 | 5.6 |
| 2 4 10 | 1.3680 | 68.54 | 2 | 277.4 | 1.5 | 90.9 | 4.4 |
| −2 2 9 | 1.3650 | 68.71 | 2 | 288.3 | 1.6 | 93.8 | 4.6 |
| 2 2 −26 | 1.3477 | 69.72 | 2 | 273.7 | 1.4 | 91.3 | 4.3 |

### Limits

Texture, absorption, anomalous scattering and diffuse scattering are left out. The peaks' angles have no error bar, since the learned potential's relaxed structure is too far from DFT's for their lines to be compared. For these phonons DFT's structure of S11 was relaxed afresh in the learned potential, which changed it by −1.5% in volume and up to 0.44 Å in an atom's place. Only the thermal motion and expansion come from the result, which can differ from the search's structure too. With the force constants interpolated between the supercell's own wave vectors, S11 has imaginary modes down to 0.55i THz, which are left out of any sum that meets them. At q = (0, 1/2, 0) in the conventional cell's reciprocal axes, interpolation gives 0.55i THz, and a supercell that holds that wave vector gives 0.55i THz. So the structure may distort when cold, and values that hang on the lowest modes are unsure.

## Local structure and the atoms' vibrations of polymorph S11

The phonons here are calculated in the learned interatomic potential that was used for the structure search.

Total scattering and X-ray absorption fine structure see distances between atoms, blurred by vibration. Neighbours tend to move together, so the blur is less than their separate motions would give. For two atoms joined by the unit vector d, the mean square relative displacement is σ² = d·U₁·d + d·U₂·d − 2⟨(d·u₁)(d·u₂)⟩, where U is an atom's own mean square displacement and the last term is summed over all the phonons with their phases.

### Polymorph S11

The phonons are the learned potential's, from a supercell of 2240 atoms and a mesh of 22×12×2 wave vectors. Distances are those of its static structure, with no thermal expansion.

#### Near contacts

Each row is a set of contacts that symmetry makes equal, in the first shell of its two elements. Two elements are listed if their shortest distance is within 1.25 times the larger of their nearest-neighbour distances. A shell ends at the widest gap in their distances that begins within 1.35 times the shortest. σ² is in Å². The last column is the share of the two atoms' separate motion at 300 K that their moving together removes.

| Pair | Length (Å) | In the primitive cell | σ² at 20 K | σ² at 100 K | σ² at 200 K | σ² at 300 K | σ² at 450 K | σ² at 600 K | Correlation |
| --- | --- | --- | --- | --- | --- | --- | --- | --- | --- |
| Al–Al | 3.718 | 1 | 0.0065 | 0.0091 | 0.0146 | 0.0207 | 0.0302 | 0.0399 | 14% |
| Al–Al | 3.718 | 1 | 0.0065 | 0.0094 | 0.0152 | 0.0217 | 0.0317 | 0.0419 | 7% |
| Al–Al | 3.718 | 1 | 0.0126 | 0.0307 | 0.0574 | 0.0849 | 0.1265 | 0.1682 | −37% |
| Al–Al | 3.718 | 1 | 0.0064 | 0.0091 | 0.0145 | 0.0206 | 0.0300 | 0.0396 | 13% |
| Al–Al | 3.718 | 1 | 0.0065 | 0.0090 | 0.0143 | 0.0203 | 0.0297 | 0.0392 | 15% |
| Al–Al | 3.718 | 1 | 0.0065 | 0.0094 | 0.0152 | 0.0216 | 0.0316 | 0.0417 | 7% |
| Al–Al | 3.718 | 1 | 0.0125 | 0.0303 | 0.0567 | 0.0838 | 0.1249 | 0.1662 | −37% |
| Al–Al | 3.718 | 1 | 0.0064 | 0.0090 | 0.0144 | 0.0205 | 0.0299 | 0.0395 | 13% |
| Sr–Al | 4.525 | 1 | 0.0067 | 0.0126 | 0.0226 | 0.0332 | 0.0492 | 0.0654 | 5% |
| Sr–Al | 4.557 | 1 | 0.0065 | 0.0116 | 0.0207 | 0.0302 | 0.0448 | 0.0595 | 6% |
| Sr–Al | 4.594 | 1 | 0.0064 | 0.0113 | 0.0201 | 0.0294 | 0.0435 | 0.0578 | 6% |
| Sr–Al | 4.640 | 1 | 0.0067 | 0.0126 | 0.0226 | 0.0331 | 0.0492 | 0.0653 | 7% |
| Y–Al | 3.065 | 2 | 0.0041 | 0.0050 | 0.0076 | 0.0106 | 0.0154 | 0.0203 | 68% |
| Y–Al | 3.066 | 2 | 0.0041 | 0.0050 | 0.0076 | 0.0107 | 0.0155 | 0.0204 | 68% |
| Y–Al | 3.079 | 2 | 0.0040 | 0.0048 | 0.0072 | 0.0101 | 0.0146 | 0.0192 | 61% |
| Y–Al | 3.082 | 2 | 0.0041 | 0.0052 | 0.0079 | 0.0110 | 0.0160 | 0.0211 | 64% |
| Y–Al | 3.082 | 2 | 0.0041 | 0.0051 | 0.0078 | 0.0110 | 0.0159 | 0.0210 | 64% |
| Y–Al | 3.088 | 2 | 0.0041 | 0.0052 | 0.0080 | 0.0112 | 0.0162 | 0.0214 | 63% |
| Y–Al | 3.090 | 2 | 0.0042 | 0.0052 | 0.0080 | 0.0113 | 0.0164 | 0.0216 | 63% |
| Y–Al | 3.093 | 2 | 0.0041 | 0.0049 | 0.0074 | 0.0104 | 0.0150 | 0.0198 | 61% |
| Y–Al | 3.096 | 2 | 0.0040 | 0.0049 | 0.0075 | 0.0104 | 0.0151 | 0.0199 | 61% |
| Y–Al | 3.098 | 2 | 0.0040 | 0.0050 | 0.0075 | 0.0105 | 0.0152 | 0.0201 | 61% |
| Y–Al | 3.106 | 2 | 0.0041 | 0.0051 | 0.0077 | 0.0108 | 0.0157 | 0.0206 | 59% |
| Y–Al | 3.107 | 1 | 0.0041 | 0.0051 | 0.0077 | 0.0108 | 0.0156 | 0.0206 | 58% |
| Y–Al | 3.108 | 1 | 0.0041 | 0.0051 | 0.0077 | 0.0108 | 0.0156 | 0.0206 | 59% |
| Y–Al | 3.118 | 2 | 0.0041 | 0.0051 | 0.0077 | 0.0108 | 0.0157 | 0.0207 | 59% |
| Y–Al | 3.119 | 2 | 0.0041 | 0.0051 | 0.0078 | 0.0109 | 0.0158 | 0.0208 | 59% |
| Y–Al | 3.120 | 2 | 0.0041 | 0.0051 | 0.0078 | 0.0109 | 0.0159 | 0.0209 | 60% |
| Y–Al | 3.120 | 2 | 0.0040 | 0.0050 | 0.0075 | 0.0105 | 0.0153 | 0.0201 | 56% |
| Y–Al | 3.121 | 2 | 0.0041 | 0.0050 | 0.0076 | 0.0106 | 0.0153 | 0.0202 | 56% |
| Y–Al | 3.124 | 2 | 0.0041 | 0.0052 | 0.0079 | 0.0110 | 0.0160 | 0.0211 | 59% |
| Y–Al | 3.128 | 2 | 0.0041 | 0.0052 | 0.0079 | 0.0111 | 0.0161 | 0.0212 | 57% |
| Y–Al | 3.129 | 2 | 0.0042 | 0.0052 | 0.0080 | 0.0112 | 0.0163 | 0.0215 | 57% |
| Y–Al | 3.129 | 2 | 0.0042 | 0.0052 | 0.0080 | 0.0112 | 0.0163 | 0.0215 | 57% |
| Y–Al | 3.130 | 2 | 0.0041 | 0.0051 | 0.0079 | 0.0110 | 0.0160 | 0.0211 | 57% |
| Y–Al | 3.134 | 2 | 0.0042 | 0.0052 | 0.0080 | 0.0112 | 0.0163 | 0.0214 | 54% |
| Y–Al | 3.134 | 2 | 0.0041 | 0.0052 | 0.0080 | 0.0113 | 0.0164 | 0.0216 | 57% |
| Y–Al | 3.135 | 2 | 0.0042 | 0.0052 | 0.0080 | 0.0112 | 0.0162 | 0.0214 | 54% |
| Y–Al | 3.135 | 2 | 0.0042 | 0.0052 | 0.0080 | 0.0112 | 0.0162 | 0.0214 | 54% |
| Y–Al | 3.136 | 2 | 0.0042 | 0.0052 | 0.0080 | 0.0112 | 0.0163 | 0.0215 | 54% |
| Y–Al | 3.141 | 2 | 0.0042 | 0.0053 | 0.0081 | 0.0114 | 0.0166 | 0.0219 | 55% |
| Y–Al | 3.144 | 2 | 0.0042 | 0.0053 | 0.0082 | 0.0116 | 0.0168 | 0.0222 | 54% |
| Y–Al | 3.151 | 2 | 0.0042 | 0.0053 | 0.0082 | 0.0116 | 0.0168 | 0.0222 | 56% |
| Y–Al | 3.250 | 1 | 0.0046 | 0.0061 | 0.0098 | 0.0139 | 0.0203 | 0.0268 | 35% |
| Y–Al | 3.251 | 1 | 0.0046 | 0.0061 | 0.0098 | 0.0139 | 0.0204 | 0.0269 | 35% |
| Y–Al | 3.271 | 1 | 0.0047 | 0.0064 | 0.0103 | 0.0147 | 0.0215 | 0.0285 | 34% |
| Y–Al | 3.271 | 1 | 0.0047 | 0.0064 | 0.0103 | 0.0146 | 0.0214 | 0.0283 | 33% |
| Sr–Sr | 3.718 | 1 | 0.0039 | 0.0072 | 0.0131 | 0.0193 | 0.0286 | 0.0381 | 73% |
| Sr–Sr | 3.718 | 1 | 0.0037 | 0.0064 | 0.0114 | 0.0167 | 0.0248 | 0.0330 | 65% |
| Sr–Sr | 3.718 | 1 | 0.0036 | 0.0061 | 0.0109 | 0.0160 | 0.0237 | 0.0315 | 55% |
| Sr–Sr | 3.718 | 1 | 0.0037 | 0.0064 | 0.0115 | 0.0168 | 0.0250 | 0.0332 | 57% |
| Sr–Sr | 3.718 | 1 | 0.0036 | 0.0058 | 0.0103 | 0.0151 | 0.0224 | 0.0297 | 52% |
| Sr–Sr | 3.718 | 1 | 0.0037 | 0.0063 | 0.0113 | 0.0166 | 0.0247 | 0.0328 | 57% |
| Sr–Sr | 3.744 | 1 | 0.0040 | 0.0072 | 0.0131 | 0.0193 | 0.0287 | 0.0381 | 72% |
| Sr–Sr | 3.756 | 1 | 0.0039 | 0.0066 | 0.0119 | 0.0175 | 0.0261 | 0.0346 | 63% |
| Sr–Sr | 3.810 | 1 | 0.0041 | 0.0072 | 0.0131 | 0.0193 | 0.0287 | 0.0381 | 61% |
| Sr–Sr | 3.954 | 1 | 0.0047 | 0.0095 | 0.0176 | 0.0260 | 0.0387 | 0.0515 | 65% |
| Sr–Sr | 4.005 | 2 | 0.0047 | 0.0097 | 0.0181 | 0.0267 | 0.0398 | 0.0529 | 42% |
| Sr–Sr | 4.014 | 1 | 0.0045 | 0.0088 | 0.0162 | 0.0239 | 0.0356 | 0.0474 | 38% |
| Sr–Sr | 4.015 | 1 | 0.0045 | 0.0088 | 0.0162 | 0.0239 | 0.0356 | 0.0474 | 37% |
| Sr–Sr | 4.062 | 1 | 0.0050 | 0.0112 | 0.0210 | 0.0312 | 0.0465 | 0.0619 | 39% |
| Sr–Sr | 4.063 | 1 | 0.0050 | 0.0112 | 0.0211 | 0.0312 | 0.0465 | 0.0619 | 39% |
| Sr–Sr | 4.139 | 1 | 0.0054 | 0.0123 | 0.0233 | 0.0345 | 0.0516 | 0.0686 | 39% |
| Sr–Sr | 4.180 | 1 | 0.0053 | 0.0120 | 0.0228 | 0.0337 | 0.0504 | 0.0670 | 33% |
| Sr–Sr | 4.181 | 1 | 0.0053 | 0.0121 | 0.0228 | 0.0338 | 0.0504 | 0.0671 | 33% |
| Sr–Sr | 4.427 | 1 | 0.0061 | 0.0154 | 0.0295 | 0.0439 | 0.0656 | 0.0873 | 15% |
| Sr–Sr | 4.428 | 1 | 0.0061 | 0.0154 | 0.0295 | 0.0439 | 0.0656 | 0.0873 | 15% |
| Sr–Y | 3.688 | 2 | 0.0036 | 0.0064 | 0.0116 | 0.0170 | 0.0252 | 0.0335 | 46% |
| Sr–Y | 3.688 | 2 | 0.0036 | 0.0064 | 0.0116 | 0.0170 | 0.0252 | 0.0335 | 45% |
| Sr–Y | 3.699 | 2 | 0.0036 | 0.0063 | 0.0114 | 0.0167 | 0.0248 | 0.0329 | 45% |
| Sr–Y | 3.756 | 2 | 0.0037 | 0.0064 | 0.0115 | 0.0168 | 0.0250 | 0.0332 | 42% |
| Sr–Y | 3.938 | 1 | 0.0043 | 0.0086 | 0.0159 | 0.0235 | 0.0349 | 0.0465 | 35% |
| Sr–Y | 3.944 | 1 | 0.0040 | 0.0074 | 0.0134 | 0.0197 | 0.0293 | 0.0390 | 34% |
| Sr–Y | 3.951 | 1 | 0.0042 | 0.0081 | 0.0148 | 0.0218 | 0.0325 | 0.0432 | 33% |
| Sr–Y | 3.952 | 1 | 0.0042 | 0.0081 | 0.0148 | 0.0218 | 0.0325 | 0.0432 | 33% |
| Sr–Y | 3.958 | 2 | 0.0042 | 0.0081 | 0.0150 | 0.0221 | 0.0329 | 0.0437 | 30% |
| Sr–Y | 3.963 | 1 | 0.0046 | 0.0099 | 0.0184 | 0.0272 | 0.0406 | 0.0540 | 33% |
| Sr–Y | 3.969 | 1 | 0.0044 | 0.0088 | 0.0163 | 0.0241 | 0.0360 | 0.0478 | 32% |
| Sr–Y | 3.984 | 2 | 0.0042 | 0.0079 | 0.0144 | 0.0213 | 0.0317 | 0.0421 | 29% |
| Sr–Y | 3.999 | 2 | 0.0044 | 0.0086 | 0.0160 | 0.0236 | 0.0351 | 0.0467 | 29% |
| Sr–Y | 4.057 | 1 | 0.0044 | 0.0086 | 0.0159 | 0.0234 | 0.0349 | 0.0464 | 27% |
| Sr–Y | 4.237 | 2 | 0.0059 | 0.0154 | 0.0294 | 0.0437 | 0.0653 | 0.0870 | 14% |
| Sr–Y | 4.287 | 2 | 0.0046 | 0.0096 | 0.0179 | 0.0265 | 0.0394 | 0.0525 | 14% |
| Sr–Y | 4.323 | 1 | 0.0055 | 0.0134 | 0.0254 | 0.0377 | 0.0564 | 0.0750 | 14% |
| Sr–Y | 4.324 | 1 | 0.0055 | 0.0133 | 0.0254 | 0.0377 | 0.0563 | 0.0749 | 14% |
| Y–Y | 3.424 | 1 | 0.0030 | 0.0045 | 0.0077 | 0.0112 | 0.0166 | 0.0220 | 47% |
| Y–Y | 3.448 | 2 | 0.0030 | 0.0044 | 0.0076 | 0.0110 | 0.0163 | 0.0216 | 51% |
| Y–Y | 3.451 | 1 | 0.0031 | 0.0047 | 0.0082 | 0.0119 | 0.0176 | 0.0234 | 47% |
| Y–Y | 3.458 | 1 | 0.0031 | 0.0048 | 0.0083 | 0.0120 | 0.0178 | 0.0236 | 44% |
| Y–Y | 3.459 | 1 | 0.0031 | 0.0048 | 0.0082 | 0.0120 | 0.0178 | 0.0236 | 46% |
| Y–Y | 3.467 | 2 | 0.0030 | 0.0045 | 0.0077 | 0.0111 | 0.0165 | 0.0218 | 51% |
| Y–Y | 3.468 | 2 | 0.0031 | 0.0045 | 0.0078 | 0.0114 | 0.0168 | 0.0223 | 49% |
| Y–Y | 3.471 | 2 | 0.0030 | 0.0045 | 0.0077 | 0.0111 | 0.0165 | 0.0218 | 51% |
| Y–Y | 3.494 | 2 | 0.0031 | 0.0047 | 0.0081 | 0.0117 | 0.0174 | 0.0230 | 42% |
| Y–Y | 3.494 | 2 | 0.0031 | 0.0046 | 0.0080 | 0.0116 | 0.0172 | 0.0228 | 42% |
| Y–Y | 3.520 | 1 | 0.0032 | 0.0051 | 0.0090 | 0.0131 | 0.0194 | 0.0257 | 36% |
| Y–Y | 3.525 | 1 | 0.0033 | 0.0052 | 0.0091 | 0.0132 | 0.0196 | 0.0260 | 35% |
| Y–Y | 3.536 | 1 | 0.0033 | 0.0054 | 0.0095 | 0.0138 | 0.0205 | 0.0272 | 37% |
| Y–Y | 3.536 | 1 | 0.0033 | 0.0055 | 0.0097 | 0.0141 | 0.0209 | 0.0278 | 39% |
| Y–Y | 3.542 | 1 | 0.0034 | 0.0056 | 0.0099 | 0.0145 | 0.0215 | 0.0286 | 37% |
| Y–Y | 3.543 | 1 | 0.0033 | 0.0054 | 0.0096 | 0.0140 | 0.0208 | 0.0276 | 36% |
| Y–Y | 3.546 | 1 | 0.0035 | 0.0058 | 0.0103 | 0.0151 | 0.0225 | 0.0298 | 40% |
| Y–Y | 3.547 | 1 | 0.0034 | 0.0057 | 0.0100 | 0.0147 | 0.0218 | 0.0290 | 36% |
| Y–Y | 3.551 | 1 | 0.0035 | 0.0058 | 0.0104 | 0.0152 | 0.0225 | 0.0299 | 40% |
| Y–Y | 3.556 | 1 | 0.0034 | 0.0057 | 0.0102 | 0.0149 | 0.0221 | 0.0294 | 34% |
| Y–Y | 3.556 | 1 | 0.0034 | 0.0057 | 0.0101 | 0.0147 | 0.0218 | 0.0290 | 38% |
| Y–Y | 3.558 | 1 | 0.0034 | 0.0057 | 0.0102 | 0.0149 | 0.0222 | 0.0294 | 34% |
| Y–Y | 3.572 | 1 | 0.0034 | 0.0056 | 0.0100 | 0.0146 | 0.0216 | 0.0287 | 37% |
| Y–Y | 3.573 | 2 | 0.0033 | 0.0050 | 0.0088 | 0.0129 | 0.0190 | 0.0253 | 41% |
| Y–Y | 3.576 | 2 | 0.0033 | 0.0051 | 0.0089 | 0.0129 | 0.0191 | 0.0254 | 41% |
| Y–Y | 3.580 | 1 | 0.0036 | 0.0060 | 0.0108 | 0.0158 | 0.0235 | 0.0312 | 40% |
| Y–Y | 3.581 | 2 | 0.0032 | 0.0052 | 0.0091 | 0.0132 | 0.0196 | 0.0260 | 46% |
| Y–Y | 3.581 | 2 | 0.0032 | 0.0052 | 0.0091 | 0.0132 | 0.0196 | 0.0260 | 45% |
| Y–Y | 3.583 | 2 | 0.0032 | 0.0049 | 0.0086 | 0.0126 | 0.0186 | 0.0247 | 46% |
| Y–Y | 3.587 | 2 | 0.0032 | 0.0050 | 0.0087 | 0.0126 | 0.0187 | 0.0248 | 45% |
| Y–Y | 3.587 | 2 | 0.0032 | 0.0051 | 0.0090 | 0.0131 | 0.0193 | 0.0257 | 44% |
| Y–Y | 3.589 | 2 | 0.0033 | 0.0051 | 0.0089 | 0.0129 | 0.0192 | 0.0254 | 43% |
| Y–Y | 3.589 | 1 | 0.0032 | 0.0051 | 0.0090 | 0.0131 | 0.0194 | 0.0258 | 44% |
| Y–Y | 3.589 | 1 | 0.0035 | 0.0057 | 0.0101 | 0.0148 | 0.0220 | 0.0292 | 35% |
| Y–Y | 3.590 | 1 | 0.0032 | 0.0051 | 0.0090 | 0.0131 | 0.0194 | 0.0258 | 44% |
| Y–Y | 3.590 | 2 | 0.0033 | 0.0051 | 0.0089 | 0.0129 | 0.0191 | 0.0254 | 42% |
| Y–Y | 3.593 | 2 | 0.0033 | 0.0053 | 0.0093 | 0.0136 | 0.0201 | 0.0267 | 36% |
| Y–Y | 3.593 | 2 | 0.0033 | 0.0052 | 0.0090 | 0.0132 | 0.0195 | 0.0259 | 44% |
| Y–Y | 3.593 | 2 | 0.0033 | 0.0053 | 0.0093 | 0.0136 | 0.0201 | 0.0267 | 36% |
| Y–Y | 3.598 | 2 | 0.0033 | 0.0051 | 0.0090 | 0.0131 | 0.0195 | 0.0258 | 45% |
| Y–Y | 3.600 | 2 | 0.0033 | 0.0052 | 0.0090 | 0.0132 | 0.0195 | 0.0259 | 44% |
| Y–Y | 3.600 | 1 | 0.0035 | 0.0058 | 0.0104 | 0.0153 | 0.0226 | 0.0300 | 35% |
| Y–Y | 3.601 | 1 | 0.0035 | 0.0057 | 0.0102 | 0.0149 | 0.0221 | 0.0293 | 34% |
| Y–Y | 3.603 | 2 | 0.0033 | 0.0052 | 0.0091 | 0.0133 | 0.0196 | 0.0261 | 43% |
| Y–Y | 3.607 | 2 | 0.0033 | 0.0052 | 0.0092 | 0.0134 | 0.0199 | 0.0264 | 35% |
| Y–Y | 3.610 | 2 | 0.0033 | 0.0052 | 0.0092 | 0.0135 | 0.0199 | 0.0265 | 35% |
| Y–Y | 3.611 | 1 | 0.0035 | 0.0059 | 0.0105 | 0.0153 | 0.0227 | 0.0302 | 34% |
| Y–Y | 3.620 | 1 | 0.0037 | 0.0064 | 0.0115 | 0.0169 | 0.0250 | 0.0333 | 39% |
| Y–Y | 3.628 | 2 | 0.0034 | 0.0055 | 0.0097 | 0.0141 | 0.0209 | 0.0278 | 38% |
| Y–Y | 3.628 | 1 | 0.0036 | 0.0060 | 0.0108 | 0.0158 | 0.0235 | 0.0312 | 33% |
| Y–Y | 3.630 | 2 | 0.0034 | 0.0055 | 0.0097 | 0.0141 | 0.0210 | 0.0278 | 38% |
| Y–Y | 3.633 | 2 | 0.0034 | 0.0056 | 0.0099 | 0.0145 | 0.0214 | 0.0285 | 39% |
| Y–Y | 3.635 | 2 | 0.0034 | 0.0056 | 0.0099 | 0.0145 | 0.0215 | 0.0285 | 39% |
| Y–Y | 3.645 | 2 | 0.0034 | 0.0055 | 0.0097 | 0.0141 | 0.0209 | 0.0278 | 39% |
| Y–Y | 3.646 | 2 | 0.0034 | 0.0056 | 0.0098 | 0.0144 | 0.0213 | 0.0283 | 38% |
| Y–Y | 3.651 | 2 | 0.0034 | 0.0055 | 0.0098 | 0.0143 | 0.0212 | 0.0282 | 36% |
| Y–Y | 3.652 | 2 | 0.0034 | 0.0056 | 0.0099 | 0.0145 | 0.0215 | 0.0286 | 37% |
| Y–Y | 3.718 | 1 | 0.0036 | 0.0063 | 0.0113 | 0.0165 | 0.0245 | 0.0326 | 24% |
| Y–Y | 3.718 | 1 | 0.0037 | 0.0063 | 0.0114 | 0.0167 | 0.0247 | 0.0329 | 25% |
| Y–Y | 3.718 | 1 | 0.0038 | 0.0066 | 0.0119 | 0.0175 | 0.0260 | 0.0346 | 24% |
| Y–Y | 3.718 | 1 | 0.0034 | 0.0060 | 0.0107 | 0.0157 | 0.0233 | 0.0310 | 25% |
| Y–Y | 3.718 | 1 | 0.0037 | 0.0065 | 0.0117 | 0.0172 | 0.0255 | 0.0339 | 16% |
| Y–Y | 3.718 | 1 | 0.0035 | 0.0060 | 0.0107 | 0.0156 | 0.0232 | 0.0308 | 28% |
| Y–Y | 3.718 | 1 | 0.0036 | 0.0063 | 0.0113 | 0.0166 | 0.0247 | 0.0328 | 27% |
| Y–Y | 3.718 | 1 | 0.0038 | 0.0067 | 0.0120 | 0.0177 | 0.0263 | 0.0349 | 25% |
| Y–Y | 3.718 | 1 | 0.0035 | 0.0059 | 0.0105 | 0.0154 | 0.0228 | 0.0303 | 37% |
| Y–Y | 3.718 | 1 | 0.0036 | 0.0060 | 0.0108 | 0.0158 | 0.0234 | 0.0311 | 37% |
| Y–Y | 3.718 | 1 | 0.0036 | 0.0062 | 0.0110 | 0.0162 | 0.0240 | 0.0319 | 28% |
| Y–Y | 3.718 | 1 | 0.0036 | 0.0061 | 0.0110 | 0.0161 | 0.0239 | 0.0318 | 26% |
| Y–Y | 3.718 | 1 | 0.0037 | 0.0063 | 0.0113 | 0.0166 | 0.0247 | 0.0328 | 26% |
| Y–Y | 3.718 | 1 | 0.0036 | 0.0063 | 0.0112 | 0.0165 | 0.0245 | 0.0325 | 24% |
| Y–Y | 3.718 | 1 | 0.0037 | 0.0063 | 0.0113 | 0.0166 | 0.0247 | 0.0328 | 25% |
| Y–Y | 3.718 | 1 | 0.0038 | 0.0066 | 0.0119 | 0.0175 | 0.0260 | 0.0346 | 24% |
| Y–Y | 3.718 | 1 | 0.0034 | 0.0060 | 0.0107 | 0.0157 | 0.0233 | 0.0309 | 25% |
| Y–Y | 3.718 | 1 | 0.0037 | 0.0065 | 0.0117 | 0.0171 | 0.0255 | 0.0338 | 16% |
| Y–Y | 3.718 | 1 | 0.0034 | 0.0059 | 0.0106 | 0.0156 | 0.0231 | 0.0307 | 28% |
| Y–Y | 3.718 | 1 | 0.0036 | 0.0062 | 0.0111 | 0.0163 | 0.0243 | 0.0322 | 28% |
| Y–Y | 3.718 | 1 | 0.0038 | 0.0067 | 0.0120 | 0.0177 | 0.0263 | 0.0349 | 24% |
| Y–Y | 3.718 | 1 | 0.0036 | 0.0061 | 0.0108 | 0.0159 | 0.0236 | 0.0313 | 39% |
| Y–Y | 3.718 | 1 | 0.0036 | 0.0060 | 0.0106 | 0.0156 | 0.0231 | 0.0307 | 36% |
| Y–Y | 3.718 | 1 | 0.0036 | 0.0061 | 0.0108 | 0.0159 | 0.0236 | 0.0313 | 28% |
| Y–Y | 3.718 | 1 | 0.0036 | 0.0062 | 0.0110 | 0.0162 | 0.0240 | 0.0319 | 26% |
| Y–Y | 3.718 | 1 | 0.0036 | 0.0063 | 0.0112 | 0.0165 | 0.0245 | 0.0325 | 26% |
| Y–Y | 3.883 | 1 | 0.0042 | 0.0088 | 0.0164 | 0.0242 | 0.0361 | 0.0480 | 4% |
| Y–Y | 3.889 | 1 | 0.0042 | 0.0089 | 0.0165 | 0.0244 | 0.0364 | 0.0484 | 4% |
| Y–Y | 4.238 | 1 | 0.0048 | 0.0107 | 0.0201 | 0.0297 | 0.0443 | 0.0590 | −5% |
| Y–Y | 4.241 | 1 | 0.0048 | 0.0106 | 0.0200 | 0.0296 | 0.0442 | 0.0588 | −6% |
| Y–Y | 4.401 | 1 | 0.0047 | 0.0108 | 0.0204 | 0.0302 | 0.0451 | 0.0600 | −9% |
| Y–Y | 4.401 | 1 | 0.0047 | 0.0108 | 0.0203 | 0.0301 | 0.0449 | 0.0597 | −10% |
| Y–Y | 4.403 | 1 | 0.0047 | 0.0107 | 0.0201 | 0.0298 | 0.0445 | 0.0592 | −8% |
| Y–Y | 4.406 | 1 | 0.0047 | 0.0107 | 0.0201 | 0.0298 | 0.0445 | 0.0592 | −8% |
| Y–Y | 4.448 | 1 | 0.0046 | 0.0100 | 0.0187 | 0.0276 | 0.0412 | 0.0548 | −6% |
| Y–Y | 4.461 | 1 | 0.0046 | 0.0098 | 0.0183 | 0.0271 | 0.0404 | 0.0538 | −5% |

Where a shell is narrow, a measurement sees its thermal σ² and the static variance of its lengths added together. By kind, and split at any gap of over 0.2 Å, these are:

| Pair | Contacts in the primitive cell | Mean length (Å) | Static variance (Å²) | Thermal σ² at 20 K (Å²) | At 300 K | Range of lengths (Å) | Range of σ² at 300 K |
| --- | --- | --- | --- | --- | --- | --- | --- |
| Al–Al | 8 | 3.718 | 0.0000 | 0.0080 | 0.0368 | 3.718 to 3.718 | 0.0203 to 0.0849 |
| Sr–Al | 4 | 4.579 | 0.0018 | 0.0066 | 0.0315 | 4.525 to 4.640 | 0.0294 to 0.0332 |
| Y–Al | 64 | 3.123 | 0.0018 | 0.0041 | 0.0112 | 3.065 to 3.271 | 0.0101 to 0.0147 |
| Sr–Sr from 3.72 Å | 19 | 3.907 | 0.0300 | 0.0044 | 0.0236 | 3.718 to 4.181 | 0.0151 to 0.0345 |
| Sr–Sr from 4.43 Å | 2 | 4.428 | 0.0000 | 0.0061 | 0.0439 | 4.427 to 4.428 | 0.0439 to 0.0439 |
| Sr–Y | 27 | 3.963 | 0.0430 | 0.0043 | 0.0239 | 3.688 to 4.324 | 0.0167 to 0.0437 |
| Y–Y from 3.42 Å | 116 | 3.610 | 0.0076 | 0.0034 | 0.0143 | 3.424 to 3.889 | 0.0110 to 0.0244 |
| Y–Y from 4.24 Å | 8 | 4.375 | 0.0066 | 0.0047 | 0.0293 | 4.238 to 4.461 | 0.0271 to 0.0302 |

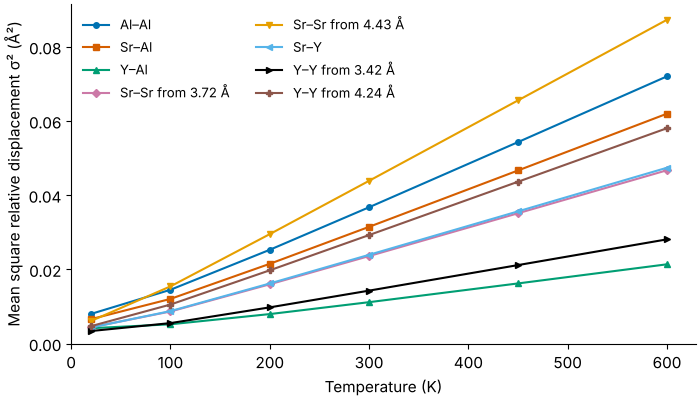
The mean σ² of each kind of near contact in S11. A stiff bond has a small value that rises slowly.

#### Pair distribution

Every pair within 13.5 Å adds a Gaussian of variance σ² at its distance. With ρᵢⱼ(r) the pairs of two elements per Å and per atom, each counted from both of its atoms, ρ the atoms per Å³ and w an element's weight, G(r) = Σ wᵢ·wⱼ·ρᵢⱼ(r)/(⟨w⟩²·r) − 4πr·ρ. Here ρ = 1/31.617. For X-rays w is taken as the atomic number, and for neutrons it is the natural element's scattering length in pymatgen's table. At 300 K, in 1/Å²:

| r (Å) | X-rays | neutrons |
| --- | --- | --- |
| 1.20 | −0.48 | −0.48 |
| 1.30 | −0.52 | −0.52 |
| 1.40 | −0.56 | −0.56 |
| 1.50 | −0.60 | −0.60 |
| 1.60 | −0.64 | −0.64 |
| 1.70 | −0.68 | −0.68 |
| 1.80 | −0.72 | −0.72 |
| 1.90 | −0.76 | −0.76 |
| 2.00 | −0.79 | −0.79 |
| 2.10 | −0.83 | −0.83 |
| 2.20 | −0.87 | −0.87 |
| 2.30 | −0.91 | −0.91 |
| 2.40 | −0.95 | −0.95 |
| 2.50 | −0.99 | −0.99 |
| 2.60 | −1.03 | −1.03 |
| 2.70 | −1.07 | −1.07 |
| 2.80 | −1.09 | −1.08 |
| 2.90 | −0.91 | −0.84 |
| 3.00 | −0.23 | 0.06 |
| 3.10 | 0.41 | 0.90 |
| 3.20 | 0.02 | 0.38 |
| 3.30 | −0.25 | −0.14 |
| 3.40 | 1.13 | 1.09 |
| 3.50 | 3.68 | 3.54 |
| 3.60 | 5.19 | 4.97 |
| 3.70 | 4.18 | 3.96 |
| 3.80 | 1.99 | 1.81 |
| 3.90 | 0.45 | 0.32 |
| 4.00 | −0.18 | −0.28 |
| 4.10 | −0.44 | −0.49 |
| 4.20 | −0.62 | −0.62 |
| 4.30 | −0.79 | −0.77 |
| 4.40 | −1.01 | −1.00 |
| 4.50 | −1.28 | −1.28 |
| 4.60 | −1.52 | −1.52 |
| 4.70 | −1.64 | −1.63 |
| 4.80 | −1.53 | −1.51 |
| 4.90 | −1.02 | −1.01 |
| 5.00 | −0.17 | −0.19 |
| 5.10 | 0.42 | 0.37 |
| 5.20 | 0.19 | 0.14 |
| 5.30 | −0.50 | −0.54 |
| 5.40 | −0.92 | −0.92 |
| 5.50 | −0.92 | −0.83 |
| 5.60 | −0.74 | −0.57 |
| 5.70 | −0.62 | −0.45 |
| 5.80 | −0.60 | −0.48 |
| 5.90 | −0.51 | −0.41 |
| 6.00 | −0.23 | −0.09 |
| 6.10 | 0.35 | 0.51 |
| 6.20 | 1.32 | 1.42 |
| 6.30 | 2.32 | 2.31 |
| 6.40 | 2.99 | 2.91 |
| 6.50 | 3.22 | 3.11 |
| 6.60 | 2.67 | 2.60 |
| 6.70 | 1.37 | 1.34 |
| 6.80 | 0.14 | 0.13 |
| 6.90 | −0.37 | −0.41 |
| 7.00 | −0.51 | −0.58 |
| 7.10 | −0.86 | −0.94 |
| 7.20 | −1.33 | −1.40 |
| 7.30 | −1.47 | −1.53 |
| 7.40 | −1.32 | −1.38 |
| 7.50 | −1.25 | −1.28 |
| 7.60 | −1.35 | −1.35 |
| 7.70 | −1.51 | −1.47 |
| 7.80 | −1.61 | −1.55 |
| 7.90 | −1.56 | −1.51 |
| 8.00 | −1.20 | −1.18 |

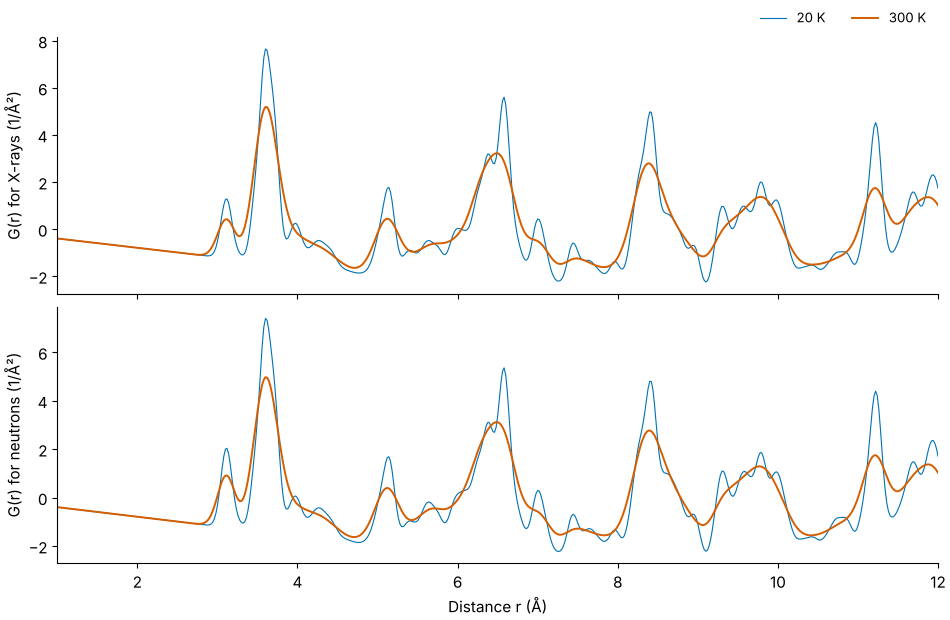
The reduced pair distribution function of S11 at 20 and 300 K, weighted for X-rays and for neutrons. The peaks' widths come from harmonic vibration alone, with no instrument's blur.

#### Kinetic energies and isotopes

An atom's kinetic energy K is half of its share of every mode's energy, and its mean force constant is its mass times its mean square angular frequency. K exceeds the classical 3kT/2 by an amount that, when hot, goes as the force constant over the mass, so among one element's sites the stiffest draws the heavy isotopes most. Modes too soft to count elsewhere are given their classical energy here. For a nominal isotope one unit heavier than the element's mean mass m, whether or not it has one, ln β = (K/kT − 3/2)/(m + 1), to first order in the mass. For the first site below at 300 K that is (42.264/25.852 − 1.5)/(26.98 + 1) = 4.82×10⁻³. Between two phases at equilibrium the difference of their 1000 ln β is the vibrational part of the fractionation, per thousand. In the heaviest elements the nucleus's size matters more.

| Element | Atoms | Nearest neighbour (Å) | K at 20 K (meV) | K at 300 K | K at 600 K | Force constant (N/m) | 1000 ln β at 300 K | At 600 K |
| --- | --- | --- | --- | --- | --- | --- | --- | --- |
| Al | 1 | 3.093 | 19.703 | 42.264 | 79.326 | 76 | 4.82 | 1.22 |
| Al | 1 | 3.098 | 19.867 | 42.341 | 79.366 | 78 | 4.93 | 1.25 |
| Al | 1 | 3.066 | 19.129 | 42.086 | 79.234 | 72 | 4.57 | 1.16 |
| Al | 1 | 3.106 | 19.813 | 42.309 | 79.349 | 77 | 4.88 | 1.24 |
| Al | 1 | 3.079 | 19.894 | 42.333 | 79.361 | 78 | 4.91 | 1.25 |
| Al | 1 | 3.096 | 19.885 | 42.347 | 79.369 | 78 | 4.93 | 1.25 |
| Al | 1 | 3.065 | 19.169 | 42.100 | 79.241 | 72 | 4.59 | 1.16 |
| Al | 1 | 3.107 | 19.855 | 42.323 | 79.357 | 77 | 4.90 | 1.24 |
| Sr | 1 | 3.718 | 7.346 | 39.298 | 77.817 | 36 | 0.23 | 0.06 |
| Sr | 1 | 3.718 | 7.344 | 39.292 | 77.814 | 36 | 0.22 | 0.06 |
| Sr | 1 | 3.688 | 8.195 | 39.410 | 77.873 | 44 | 0.28 | 0.07 |
| Sr | 1 | 3.688 | 8.069 | 39.391 | 77.864 | 43 | 0.27 | 0.07 |
| Sr | 1 | 3.718 | 7.990 | 39.377 | 77.856 | 42 | 0.26 | 0.07 |
| Sr | 1 | 3.699 | 8.034 | 39.388 | 77.862 | 43 | 0.27 | 0.07 |
| Y | 1 | 3.119 | 10.426 | 39.806 | 78.073 | 73 | 0.44 | 0.11 |
| Y | 1 | 3.129 | 10.253 | 39.773 | 78.056 | 71 | 0.43 | 0.11 |
| Y | 1 | 3.135 | 10.278 | 39.775 | 78.058 | 71 | 0.43 | 0.11 |
| Y | 1 | 3.082 | 11.102 | 39.986 | 78.165 | 86 | 0.52 | 0.13 |
| Y | 1 | 3.066 | 10.202 | 39.781 | 78.061 | 71 | 0.43 | 0.11 |
| Y | 1 | 3.090 | 11.112 | 39.975 | 78.159 | 85 | 0.51 | 0.13 |
| Y | 1 | 3.134 | 10.583 | 39.837 | 78.089 | 75 | 0.46 | 0.11 |
| Y | 1 | 3.121 | 10.391 | 39.806 | 78.073 | 73 | 0.44 | 0.11 |
| Y | 1 | 3.093 | 9.867 | 39.698 | 78.018 | 65 | 0.40 | 0.10 |
| Y | 1 | 3.106 | 9.778 | 39.676 | 78.008 | 64 | 0.39 | 0.10 |
| Y | 1 | 3.141 | 10.603 | 39.838 | 78.089 | 75 | 0.46 | 0.11 |
| Y | 1 | 3.130 | 10.502 | 39.820 | 78.080 | 74 | 0.45 | 0.11 |
| Y | 1 | 3.124 | 10.217 | 39.775 | 78.057 | 71 | 0.43 | 0.11 |
| Y | 1 | 3.118 | 10.455 | 39.811 | 78.076 | 73 | 0.44 | 0.11 |
| Y | 1 | 3.129 | 10.243 | 39.771 | 78.055 | 71 | 0.43 | 0.11 |
| Y | 1 | 3.135 | 10.274 | 39.774 | 78.057 | 71 | 0.43 | 0.11 |
| Y | 1 | 3.082 | 11.108 | 39.988 | 78.166 | 86 | 0.52 | 0.13 |
| Y | 1 | 3.065 | 10.207 | 39.782 | 78.061 | 71 | 0.43 | 0.11 |
| Y | 1 | 3.088 | 11.125 | 39.979 | 78.161 | 86 | 0.52 | 0.13 |
| Y | 1 | 3.136 | 10.576 | 39.834 | 78.087 | 75 | 0.45 | 0.11 |
| Y | 1 | 3.120 | 10.398 | 39.808 | 78.074 | 73 | 0.44 | 0.11 |
| Y | 1 | 3.079 | 9.982 | 39.726 | 78.033 | 67 | 0.41 | 0.10 |
| Y | 1 | 3.107 | 9.795 | 39.679 | 78.009 | 64 | 0.39 | 0.10 |
| Y | 1 | 3.144 | 10.407 | 39.797 | 78.069 | 72 | 0.44 | 0.11 |
| Y | 1 | 3.151 | 10.489 | 39.813 | 78.077 | 74 | 0.45 | 0.11 |
| Y | 1 | 3.120 | 10.261 | 39.785 | 78.063 | 72 | 0.43 | 0.11 |

### Limits

The motion is harmonic, so the peaks are symmetric. These values have no error bar of their own. For these phonons DFT's structure of S11 was relaxed afresh in the learned potential, which changed it by −1.5% in volume and up to 0.44 Å in an atom's place. The phonons are those of the result, which can differ from the search's structure too. With the force constants interpolated between the supercell's own wave vectors, S11 has imaginary modes down to 0.55i THz, which are left out of any sum that meets them. At q = (0, 1/2, 0) in the conventional cell's reciprocal axes, interpolation gives 0.55i THz, and a supercell that holds that wave vector gives 0.55i THz. So the structure may distort when cold, and values that hang on the lowest modes are unsure. A shell ends at the widest gap in its distances that begins within 1.35 times the shortest. For loose contacts a small change of structure can move that end far, so their counts and means can't be compared between polymorphs. The Al–Al contacts stop at 3.718 Å, and the next is at 4.917 Å. The Sr–Al contacts stop at 4.640 Å, and the next is at 5.856 Å.
